# Simulated properties of BaEuZnBr6, polymorph S271

The nominal charges in BaEuZnBr6 are Ba +2, Eu +2, Zn +2 and Br -1. A structure search gave the polymorphs and their orderings their names. “The learned potential” is the interatomic potential of that search. Our DFT code, like VASP, is a plane-wave DFT code. These logs supplement a report on the compound, whose other calculations supply the inputs that aren't derived here.

S271, an ordered state, as relaxed in r²SCAN+rVV10 with no U, in fractional coordinates:
P1; a 7.462, b 7.523, c 20.920, α 89.1, β 85.3, γ 89.6
Ba 0.747 0.011 0.091
Ba 0.869 0.259 0.590
Ba 0.289 0.020 0.906
Ba 0.247 0.512 0.091
Eu 0.910 0.768 0.413
Eu 0.409 0.267 0.412
Eu 0.785 0.520 0.911
Eu 0.367 0.760 0.584
Zn 0.420 0.425 0.779
Zn 0.034 0.178 0.288
Zn 0.941 0.855 0.717
Zn 0.623 0.600 0.223
Br 0.742 0.072 0.328
Br 0.178 0.055 0.675
Br 0.124 0.344 0.822
Br 0.918 0.699 0.184
Br 0.657 0.524 0.500
Br 0.002 0.271 0.997
Br 0.239 0.967 0.332
Br 0.496 0.702 0.825
Br 0.537 0.316 0.184
Br 0.665 0.936 0.672
Br 0.166 0.513 0.496
Br 0.024 0.761 0.998
Br 0.120 0.002 0.500
Br 0.534 0.761 0.997
Br 0.511 0.269 0.998
Br 0.613 0.014 0.498
Br 0.038 0.580 0.668
Br 0.061 0.177 0.172
Br 0.959 0.840 0.831
Br 0.603 0.590 0.338
Br 0.122 0.461 0.326
Br 0.636 0.223 0.823
Br 0.501 0.437 0.665
Br 0.419 0.813 0.179
Ba has 8 Br at 3.21–3.42 Å; Eu has 8 Br at 3.06–3.38 Å; Zn has 4 Br at 2.40–2.44 Å.
By those neighbours, the Ba polyhedra share edges with one another and form isolated groups and sheets; the Eu polyhedra share edges with one another and form isolated groups and sheets; no two Zn share an anion. All the bonds between cations and anions together form a three-dimensional network.

A calculation below may use another cell or other axes, or relax the structure again.

## Magnetism of BaEuZnBr6, polymorph S271

These runs look for the magnetic ground state. They fix a Hubbard U, try several fillings of the open shells, and go on to compare spin orders where there are any to compare.

Starting structure, polymorph S271, as r²SCAN+rVV10 relaxed it
atoms  volume (Å³ an atom)
36     32.508

Mean energy of the shell's filled levels (eV), polymorph S271, and the U at which r²SCAN+U meets HSE06: U in + (HSE06 − at U in) / (at U in + 1 − at U in)
element  measured from                       HSE06  at U in  at U in + 1  U (eV)
Eu       the mean of the filled Br p levels  3.043  2.461    1.96         2.84

Mean energy of the shell's filled levels (eV), polymorph S271, and the U at which r²SCAN+U meets HSE06: U in + (HSE06 − at U in) / (at U in + 1 − at U in)
element  measured from                       HSE06  at U in  at U in + 1  U (eV)
Eu       the mean of the filled Br p levels  3.043  3.038    2.539        2.83

U by element, polymorph S271. The U used comes from the state before the last search, as the mean over that element's sites, and the last column is how far it moves when recalculated in that search's lowest state
element  U used (eV)  from              change (eV)
Eu       2.84         matched to HSE06  -0.01

Occupation-matrix control in r²SCAN+U, polymorph S271, Eu with 7 electrons: 1 of 1 starts converged (its two orbital bases give 1 distinct high-spin filling), and the lowest 1 are listed
start                                              above lowest (eV an ion)  gap (eV)  moments (μB)
↑ x3 y3 z3 x(y2-z2) y(z2-x2) z(x2-y2) xyz, ↓ none  0.0000                    2.62      Eu |m| 6.93 to 6.93

The routes to the ground state at that U, polymorph S271. Each is named for its start, which the run is free to leave. The fillings tried have the nominal charge's count of electrons, or one within an electron of it. Where none of them beat the state that the search began with, an element's lowest filling is that state's
route                          E (eV)         gap (eV)  moments (μB)
lowest of all                  -139379.93969  2.615     Eu +6.93,+6.93,+6.93,+6.93
each element's lowest filling  -139379.93969  2.615     Eu +6.93,+6.93,+6.93,+6.93
Our code's search              -139373.08637  0.59      Eu +2.98,+4.96,+6.93,+6.93
U-ramping                      not converged            none

The state that goes on, after relaxation of the cell and atoms in r²SCAN+U+D4, polymorph S271
state      atoms  volume (Å³ an atom)  space group  E (eV)         gap (eV)  moments (μB)
filling 1  36     33.015               P1           -139383.16556  2.642     Eu +6.94,+6.93,+6.94,+6.94

The primitive cell to which the supercells and wavevectors below refer, and its spins, polymorph S271
a =   7.5005  -0.0000  -0.0076  (Å; length 7.500)
b =   0.0450   7.5610   0.0139  (Å; length 7.561)
c =   1.7363   0.3125  20.9565  (Å; length 21.031)
element  fractional position   moment (μB)
Eu       0.9111 0.7682 0.4125  +6.94
Eu       0.4095 0.2673 0.4112  +6.93
Eu       0.7851 0.5204 0.9115  +6.93
Eu       0.3672 0.7599 0.5843  +6.94

Collinear spin orders in r²SCAN+U, polymorph S271: the lowest 14 of 34, each against parallel spins in its own supercell (rows of the matrix on the primitive cell)
supercell    spins     above parallel (meV a primitive cell)  gap (eV)
100/010/002  uuuudddd  0.002                                  2.68
100/010/001  uudu      0.032                                  2.67
100/010/002  uududdud  0.034                                  2.68
100/020/001  uuuudddd  0.908                                  2.70
200/010/001  ududdudu  0.909                                  2.69
200/010/001  udddduuu  0.911                                  2.69
200/010/001  uuuudddd  0.934                                  2.69
200/010/001  uududdud  0.937                                  2.69
100/020/001  uududdud  0.939                                  2.70
100/020/001  uduududd  0.955                                  2.70
100/020/001  udduduud  0.984                                  2.70
101/011/002  uuuudddd  1.237                                  2.70
101/011/002  uududdud  1.239                                  2.70
101/011/002  ududdudu  1.256                                  2.70

The order that is called the lowest from here on, polymorph S271
uuuu in 100/010/001

Heisenberg fit, E = −Σ J s·s′ over pairs of unit spins within 11.53 Å, polymorph S271: 34 orders, rms energy 1.289 meV, rms miss of an order that is left out 0.037 meV
pair   distance (Å)  pairs a cell  J (meV)         error (meV)
Eu–Eu  5.17–5.17     1             0.143           0.005
Eu–Eu  5.22–5.24     3             0.161           0.003
Eu–Eu  5.30–5.33     3             0.141           0.003
Eu–Eu  5.36–5.36     1             0.144           0.006
Eu–Eu  7.50–7.50     4             0.005           0.001
Eu–Eu  7.56–7.56     4             0.001           0.001
Eu–Eu  7.97–7.97     1             0.005           0.004
Eu–Eu  8.03–8.03     1             0.005           0.004
Eu–Eu  9.11–9.15     4             not determined
Eu–Eu  9.17–9.21     4             not determined
Eu–Eu  9.76–9.78     2             not determined
Eu–Eu  10.60–10.62   5             not determined
Eu–Eu  10.68–10.68   4             not determined
Eu–Eu  10.80–10.80   1             not determined
Eu–Eu  10.85–10.85   1             not determined
Eu–Eu  11.31–11.35   2             not determined

Our DFT code, HSE06, polymorph S271, the lowest order, run in supercell 100/010/002
Crystal: 72 atoms, lattice volume = 2377.071 Å³
Magnetization: 56.0000 μB (352.0000 up, 296.0000 down)
Absolute magnetization: 56.7780 μB (∫|ρ↑−ρ↓|, with the PAW one-centre terms)
E sigma→0 (E₀):  -278152.965031 eV

Our DFT code, HSE06, polymorph S271, a rival (uuuudddd in 100/010/002), run in supercell 100/010/002
Crystal: 72 atoms, lattice volume = 2377.071 Å³
Magnetization: 0.0000 μB (324.0000 up, 324.0000 down)
Absolute magnetization: 56.7774 μB (∫|ρ↑−ρ↓|, with the PAW one-centre terms)
E sigma→0 (E₀):  -278152.965029 eV

That rival above the lowest order, polymorph S271. It is the closest among the orders that fit one supercell with the lowest, kept their moments before the hybrid and differ from it in the fitted pairs' alignments. The hybrid's difference is rounded to a hundredth of a meV
functional  meV a primitive cell
r²SCAN+U    0.002
HSE06       0.000

Classical Monte Carlo on the fitted couplings, without anisotropy, polymorph S271. Those that aren't determined keep the damped fit's own values. The order parameter m is the root of the spins' share in their strongest wavevector, and the other columns are the largest cell's. χ is from the net moment's mean square with nothing subtracted, so in a cell with a net moment it grows with the cell
T (K)  m, 288 spins  m, 1600 spins  m, 3136 spins  C (k_B a spin)  χ (μB/T a spin)  net moment / saturation  wavevector
0.133  0.723         0.566          0.787          0.96            2.95e+04         0.336                    0 0 0.25
0.176  0.730         0.676          0.595          0.80            5.84e+04         0.546                    0 0 0
0.233  0.797         0.609          0.545          0.78            3.04e+04         0.453                    0 0 0.25
0.31   0.764         0.611          0.638          0.68            1.83e+04         0.405                    0 0 0.25
0.411  0.705         0.607          0.609          0.87            6.1e+03          0.266                    0 0 0.5
0.546  0.647         0.613          0.598          0.89            9e+03            0.378                    0 0 0.25
0.724  0.618         0.579          0.536          0.76            4.65e+03         0.309                    0 0 0.25
0.961  0.606         0.604          0.498          1.01            1.67e+03         0.203                    0 0 0.25
1.27   0.568         0.448          0.489          0.84            788              0.166                    0 0 0.25
1.69   0.469         0.341          0.317          1.41            432              0.135                    0 0 0.25
2.09   0.328         0.195          0.146          1.00            83.7             0.067                    0 0 0.25
2.78   0.250         0.131          0.097          0.50            20.5             0.037                    0 0.071 0.5
3.69   0.228         0.110          0.082          0.24            7.14             0.026                    0 0.071 0.25

Peaks in that Monte Carlo, polymorph S271
spins  peak of m's variance (K)  maximum of smoothed C (K)  its height (k_B a spin)
288    0.16                      1.82                       1.25
1600   0.58                      1.95                       1.15
3136   0.44                      1.82                       1.35
peak of m's variance for 8 sets of couplings drawn from the fit's errors, each cooled through half as many temperatures, 288 spins (K): 0.45, 0.46, 0.25, 0.2, 0.2, 0.11, 0.24, 0.24
their standard deviation (K): 0.12
m at the lowest temperature (0.0701 K), from the smallest cell to the largest: 0.781, 0.752, 0.891
the largest cell's strongest wavevector at the 26 temperatures below the peak: 0 0 0.25 at 20; 0 0 0 at 5; 0 0 0.5 at 1
its highest m there: 0.892
m stays large well above the peak of its variance, so that peak may lie below the temperature at which the order is lost

The lowest order after its own relaxation in r²SCAN+U+D4, polymorph S271
state         atoms  volume (Å³ an atom)  space group  E (eV)         gap (eV)  moments (μB)
lowest order  36     33.015               P1           -139383.16556  2.642     Eu +6.94,+6.93,+6.94,+6.94



Our DFT code, the lowest of the runs with spin–orbit coupling, polymorph S271. Fully relativistic potentials give this energy a zero of its own
Magnetization: |M| = 27.9035 μB,  M = (+4.2246, +5.5584, -27.0160) μB
E sigma→0 (E₀):  -139162.343969 eV
--- Hubbard shell moments (per corrected site; Tr N in electrons; μ in μ_B) ---
  shell 0 (Eu): Tr N=7.0065  μ_S=(+1.0536, +1.3862, -6.7377)  μ_L=(+0.0013, +0.0017, -0.0080)  μ=(+1.0549, +1.3879, -6.7457)
  shell 1 (Eu): Tr N=7.0064  μ_S=(+1.0535, +1.3862, -6.7373)  μ_L=(+0.0012, +0.0016, -0.0079)  μ=(+1.0547, +1.3878, -6.7452)
  shell 2 (Eu): Tr N=7.0067  μ_S=(+1.0534, +1.3860, -6.7367)  μ_L=(+0.0012, +0.0016, -0.0078)  μ=(+1.0546, +1.3876, -6.7445)
  shell 3 (Eu): Tr N=7.0062  μ_S=(+1.0534, +1.3859, -6.7362)  μ_L=(+0.0013, +0.0016, -0.0077)  μ=(+1.0547, +1.3875, -6.7439)

Our DFT code, high-frequency dielectric response in HSE06, polymorph S271
The run left the spins that it started with, so it sets no share of exact exchange, and the final method is HSE06+D4.

On the structure relaxed in HSE06+D4, polymorph S271 (36 atoms, P1, 32.554 Å³ an atom). The gaps are between the points of a coarse k-mesh, and so are upper limits
method and order        E (eV)         gap (eV)  net moment (μB)  moments (μB)
HSE06+D4, lowest order  -139084.54452  3.351     28.0             Eu +6.94,+6.94,+6.94,+6.94

The lowest order's own cell after that relaxation, and its moments over 0.3 μB, polymorph S271
a =   7.4641   0.0027  -0.0077  (Å; length 7.464)
b =   0.0475   7.5229   0.0134  (Å; length 7.523)
c =   1.7277   0.3104  20.8698  (Å; length 20.944)
element  fractional position   moment (μB)
Eu       0.9110 0.7677 0.4123  +6.94
Eu       0.4092 0.2672 0.4111  +6.93
Eu       0.7851 0.5204 0.9117  +6.94
Eu       0.3673 0.7602 0.5843  +6.94

### Limits

An order is the lowest only among the collinear ones that were tried, and on the one state of the open shells that they started from. Any temperature is for classical spins with fitted couplings. For an open f shell that isn't half filled, those leave out the shell's large anisotropy, and the temperature is no prediction.

## Thermal expansion and heat capacity of polymorph S271

The phonons here are calculated in the learned interatomic potential that was used for the structure search.

A harmonic crystal doesn't expand. A real one does because its frequencies change with strain, so that straining it can lower the phonons' free energy at the cost of some elastic energy. Two routes are taken. The first expands to first order about the static structure, which gives every direction. The second finds the least of the free energy over several volumes, which also gives the bulk modulus against temperature, but it keeps the static shape of the cell at each volume. Neither includes the change of frequency that the phonons' own amplitudes bring.

### Polymorph S271

The structure (P1, 36 atoms) was taken from DFT and relaxed again in the learned potential, since phonons need a structure at rest in the forces that are used. Its volume went from 32.508 to 32.323 Å³ per atom, a change of −0.6%, and the furthest that an atom moved within the cell was 0.071 Å. The conventional cell is then a = 7.430, b = 7.499 and c = 20.959 Å, with α = 89.2°, β = 85.2° and γ = 89.7°.

The force constants come from moving each of the 36 atoms of the primitive cell by ±0.02 Å along three axes, in a supercell of 288 atoms whose shortest repeat is 21.2 Å. On a mesh of 10×10×4 wave vectors, which avoids Γ, the frequencies reach 7.36 THz and average 3.03 THz. The lowest is 0.14 THz, so none is imaginary.

The mesh's modes are spread as follows, per atom of the crystal. Each mode is divided among the elements by their shares of its kinetic energy.

| Frequency (THz) | All | Zn | Br | Ba | Eu |
| --- | --- | --- | --- | --- | --- |
| 0.00 to 0.25 | 0.0015 | 0.0001 | 0.0009 | 0.0003 | 0.0003 |
| 0.25 to 0.49 | 0.0106 | 0.0008 | 0.0060 | 0.0018 | 0.0020 |
| 0.49 to 0.74 | 0.0321 | 0.0025 | 0.0182 | 0.0053 | 0.0060 |
| 0.74 to 0.98 | 0.0806 | 0.0071 | 0.0476 | 0.0122 | 0.0136 |
| 0.98 to 1.23 | 0.1524 | 0.0141 | 0.0931 | 0.0201 | 0.0251 |
| 1.23 to 1.47 | 0.2093 | 0.0194 | 0.1209 | 0.0295 | 0.0394 |
| 1.47 to 1.72 | 0.2076 | 0.0173 | 0.1185 | 0.0303 | 0.0416 |
| 1.72 to 1.96 | 0.1943 | 0.0155 | 0.1227 | 0.0239 | 0.0322 |
| 1.96 to 2.21 | 0.1783 | 0.0110 | 0.1240 | 0.0176 | 0.0258 |
| 2.21 to 2.45 | 0.1872 | 0.0093 | 0.1279 | 0.0183 | 0.0317 |
| 2.45 to 2.70 | 0.2067 | 0.0088 | 0.1469 | 0.0204 | 0.0305 |
| 2.70 to 2.94 | 0.2043 | 0.0119 | 0.1442 | 0.0242 | 0.0241 |
| 2.94 to 3.19 | 0.1886 | 0.0104 | 0.1374 | 0.0240 | 0.0168 |
| 3.19 to 3.44 | 0.1779 | 0.0077 | 0.1350 | 0.0223 | 0.0129 |
| 3.44 to 3.68 | 0.2154 | 0.0058 | 0.1679 | 0.0276 | 0.0142 |
| 3.68 to 3.93 | 0.1819 | 0.0027 | 0.1435 | 0.0252 | 0.0105 |
| 3.93 to 4.17 | 0.1076 | 0.0009 | 0.0802 | 0.0224 | 0.0041 |
| 4.17 to 4.42 | 0.0192 | 0.0002 | 0.0122 | 0.0058 | 0.0010 |
| 5.40 to 5.64 | 0.1111 | 0.0015 | 0.1083 | 0.0009 | 0.0004 |
| 5.89 to 6.13 | 0.0718 | 0.0377 | 0.0335 | 0.0003 | 0.0003 |
| 6.13 to 6.38 | 0.0382 | 0.0202 | 0.0175 | 0.0003 | 0.0002 |
| 6.38 to 6.63 | 0.0528 | 0.0290 | 0.0235 | 0.0001 | 0.0001 |
| 6.63 to 6.87 | 0.0669 | 0.0378 | 0.0287 | 0.0002 | 0.0002 |
| 6.87 to 7.12 | 0.0929 | 0.0552 | 0.0370 | 0.0004 | 0.0003 |
| 7.12 to 7.36 | 0.0107 | 0.0064 | 0.0042 | 0.0001 | 0.0000 |

#### Heat capacity and entropy

With x = hν/kT, a mode adds k·x²eˣ/(eˣ − 1)² to the heat capacity, k[x/(eˣ − 1) − ln(1 − e⁻ˣ)] to the entropy, and hν/2 + kT ln(1 − e⁻ˣ) to the free energy. These are averaged over the mesh, and given per atom. The mean square frequency is 11.88 THz², which corresponds to a Debye temperature of (h/k)·√(5⟨ν²⟩/3) = 214 K.

| T (K) | Free energy (meV) | Energy (meV) | Entropy (k) | Cv (k) | Cv (J/(g K)) |
| --- | --- | --- | --- | --- | --- |
| 0 | 18.82 | 18.82 | 0.0000 | 0.0000 | 0.0000 |
| 30 | 18.43 | 19.69 | 0.4886 | 0.9497 | 0.0852 |
| 40 | 17.87 | 20.69 | 0.8190 | 1.3529 | 0.1214 |
| 50 | 17.02 | 22.00 | 1.1566 | 1.6715 | 0.1500 |
| 75 | 13.66 | 26.21 | 1.9430 | 2.1877 | 0.1963 |
| 100 | 8.73 | 31.26 | 2.6146 | 2.4683 | 0.2214 |
| 125 | 2.46 | 36.77 | 3.1844 | 2.6307 | 0.2360 |
| 150 | −4.94 | 42.55 | 3.6736 | 2.7309 | 0.2450 |
| 200 | −22.56 | 54.58 | 4.4763 | 2.8407 | 0.2548 |
| 250 | −43.28 | 66.95 | 5.1167 | 2.8955 | 0.2598 |
| 300 | −66.50 | 79.50 | 5.6475 | 2.9264 | 0.2625 |
| 350 | −91.83 | 92.15 | 6.1002 | 2.9455 | 0.2643 |
| 400 | −118.98 | 104.87 | 6.4944 | 2.9580 | 0.2654 |
| 450 | −147.73 | 117.64 | 6.8433 | 2.9667 | 0.2662 |
| 500 | −177.90 | 130.43 | 7.1562 | 2.9730 | 0.2667 |
| 600 | −241.98 | 156.09 | 7.6990 | 2.9812 | 0.2675 |
| 700 | −310.36 | 181.80 | 8.1590 | 2.9861 | 0.2679 |
| 800 | −382.42 | 207.55 | 8.5580 | 2.9894 | 0.2682 |
| 900 | −457.72 | 233.32 | 8.9102 | 2.9916 | 0.2684 |
| 1000 | −535.88 | 259.11 | 9.2255 | 2.9932 | 0.2685 |

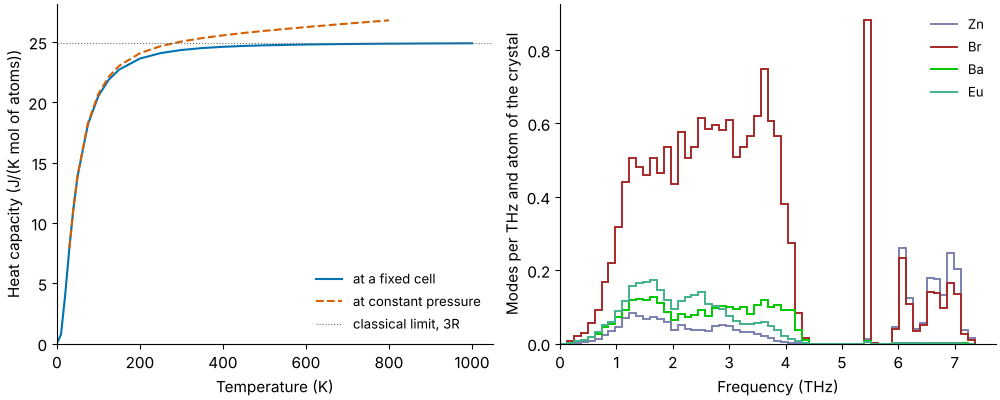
The lattice's heat capacity in S271 (left), and the density of the phonons from which it comes, divided among the elements by their shares of each mode's kinetic energy (right). The curve at constant pressure ends before the strain from warming passes 1.7% in the mean or 3% in one direction.

#### Stiffness

The cell was strained by ±0.6% in each of the six Voigt directions, with shears as engineering strains, and its atoms were relaxed each time. x, y and z are the Cartesian axes in which the conventional cell's unit vectors are a = (1.000, 0.000, 0.000), b = (0.006, 1.000, 0.000), c = (0.083, 0.013, 0.996). Stresses are in GPa, and positive in tension.

| Strain | xx | yy | zz | yz | xz | xy | Energy (meV/atom) | Largest shift (Å) |
| --- | --- | --- | --- | --- | --- | --- | --- | --- |
| +xx | 0.268 | 0.104 | 0.089 | 0.001 | 0.001 | 0.007 | 0.168 | 0.018 |
| −xx | −0.283 | −0.109 | −0.093 | −0.001 | −0.001 | −0.007 | 0.173 | 0.018 |
| +yy | 0.105 | 0.267 | 0.104 | −0.004 | −0.001 | 0.007 | 0.163 | 0.016 |
| −yy | −0.109 | −0.279 | −0.108 | 0.004 | 0.001 | −0.007 | 0.171 | 0.016 |
| +zz | 0.089 | 0.103 | 0.277 | −0.014 | 0.001 | 0.005 | 0.168 | 0.025 |
| −zz | −0.094 | −0.108 | −0.284 | 0.015 | −0.001 | −0.004 | 0.171 | 0.025 |
| +yz | 0.000 | −0.005 | −0.015 | 0.051 | 0.000 | 0.001 | 0.035 | 0.010 |
| −yz | −0.002 | 0.004 | 0.014 | −0.051 | 0.000 | −0.001 | 0.035 | 0.011 |
| +xz | 0.001 | −0.002 | 0.001 | 0.000 | 0.037 | −0.002 | 0.022 | 0.016 |
| −xz | −0.001 | 0.001 | −0.002 | 0.000 | −0.037 | 0.001 | 0.026 | 0.015 |
| +xy | 0.006 | 0.006 | 0.003 | 0.001 | −0.001 | 0.066 | 0.043 | 0.010 |
| −xy | −0.007 | −0.008 | −0.005 | −0.001 | 0.002 | −0.065 | 0.040 | 0.010 |

Each column of the stiffness is the difference between two such stresses over 0.012. So C₁₁ = (0.268 − (−0.283))/0.012 = 46.0 GPa. Making the matrix symmetric and giving it the relaxed structure's symmetry changes no entry by more than 0.1 GPa.

| C (GPa) | xx | yy | zz | yz | xz | xy |
| --- | --- | --- | --- | --- | --- | --- |
| xx | 46.0 | 17.8 | 15.2 | 0.1 | 0.1 | 1.1 |
| yy | 17.8 | 45.5 | 17.6 | −0.7 | −0.2 | 1.1 |
| zz | 15.2 | 17.6 | 46.7 | −2.4 | 0.3 | 0.7 |
| yz | 0.1 | −0.7 | −2.4 | 8.5 | 0.0 | 0.2 |
| xz | 0.1 | −0.2 | 0.3 | 0.0 | 6.2 | −0.3 |
| xy | 1.1 | 1.1 | 0.7 | 0.2 | −0.3 | 10.9 |

Its least eigenvalue is 6.2 GPa, so it resists every strain. Its inverse is the compliance S, and one over the sum of S's upper left nine entries is the static bulk modulus under even pressure, 26.4 GPa.

#### Grüneisen parameters

The force constants were calculated again in each of the twelve strained cells. A mode with eigenvector e and angular frequency ω then has γᵢ = −⟨e|∂D/∂εᵢ|e⟩/(2ω²) = −∂ln ω/∂εᵢ, where D is the dynamical matrix, and its volume parameter is the mean of γ along x, y and z. The optical modes at Γ are these. Modes within 0.005 THz share their mean. No separate long-range electric term is added to the phonons, so the splitting of longitudinal from transverse optical modes is missing at Γ and rough near it.

| Mode | THz | Mostly | γ xx | γ yy | γ zz | γ volume |
| --- | --- | --- | --- | --- | --- | --- |
| 4 | 0.49 | Br 54% | −0.04 | 0.26 | −0.75 | −0.18 |
| 5 | 0.58 | Br 57% | 1.97 | 1.21 | 0.55 | 1.25 |
| 6 | 0.63 | Br 63% | 2.23 | 2.20 | 0.08 | 1.51 |
| 7 | 0.68 | Br 64% | 2.58 | 1.31 | 0.27 | 1.39 |
| 8 | 0.88 | Br 64% | 1.50 | 1.68 | −0.10 | 1.03 |
| 9 | 1.05 | Br 73% | 1.38 | 2.03 | 1.04 | 1.48 |
| 10 | 1.12 | Br 66% | 1.66 | 1.12 | 1.65 | 1.48 |
| 11 | 1.22 | Br 77% | 2.22 | 2.17 | 0.79 | 1.73 |
| 12 | 1.25 | Br 78% | 1.54 | 1.95 | 0.39 | 1.29 |
| 13 | 1.31 | Br 76% | 2.69 | 2.05 | 0.84 | 1.86 |
| 14 | 1.35 | Br 65% | 2.37 | 1.79 | 0.63 | 1.60 |
| 15 | 1.37 | Br 86% | 3.65 | 5.07 | 1.61 | 3.44 |
| 16 | 1.43 | Br 84% | 2.10 | 2.60 | 1.06 | 1.92 |
| 17 | 1.46 | Br 58% | 1.44 | 1.14 | 1.45 | 1.34 |
| 18 | 1.49 | Eu 53% | 1.86 | 2.35 | 0.89 | 1.70 |
| 19 | 1.54 | Br 37% | 1.45 | 1.68 | 0.81 | 1.31 |
| 20 | 1.55 | Br 63% | 1.22 | 2.38 | 0.66 | 1.42 |
| 21 | 1.59 | Br 46% | 1.75 | 1.75 | 0.61 | 1.37 |
| 22 | 1.60 | Br 57% | 1.56 | 1.45 | 1.33 | 1.45 |
| 23 | 1.65 | Br 43% | 2.58 | 1.82 | 1.84 | 2.08 |
| 24 | 1.68 | Br 50% | 1.24 | 1.26 | 1.13 | 1.21 |
| 25 | 1.71 | Br 48% | 2.17 | 1.97 | 1.47 | 1.87 |
| 26 | 1.72 | Br 44% | 1.75 | 1.86 | 1.66 | 1.76 |
| 27 | 1.76 | Br 65% | 1.41 | 2.08 | 1.72 | 1.74 |
| 28 | 1.77 | Br 58% | 1.36 | 1.76 | 1.92 | 1.68 |
| 29 | 1.78 | Br 39% | 1.45 | 1.39 | 1.29 | 1.38 |
| 30 | 1.80 | Br 53% | 1.60 | 1.58 | 1.51 | 1.56 |
| 31 | 1.84 | Br 53% | 1.22 | 1.77 | 1.37 | 1.46 |
| 32 | 1.88 | Br 65% | 1.28 | 1.77 | 1.51 | 1.52 |
| 33 | 1.89 | Br 81% | 1.32 | 1.94 | 2.15 | 1.80 |
| 34 | 1.91 | Br 68% | 2.52 | 2.44 | 1.85 | 2.27 |
| 35 | 1.96 | Br 71% | 1.97 | 1.66 | 1.53 | 1.72 |
| 36 | 1.97 | Br 73% | 1.68 | 1.90 | 1.55 | 1.71 |
| 37 | 2.00 | Br 80% | 2.07 | 1.73 | 1.98 | 1.93 |
| 38 | 2.03 | Br 76% | 1.66 | 1.48 | 1.33 | 1.49 |
| 39 | 2.11 | Br 68% | 2.14 | 1.80 | 1.67 | 1.87 |
| 40 | 2.13 | Br 91% | 1.68 | 1.75 | 2.15 | 1.86 |
| 41 | 2.14 | Br 78% | 1.27 | 1.66 | 1.21 | 1.38 |
| 42 | 2.16 | Br 70% | 2.03 | 1.73 | 1.59 | 1.78 |
| 43 | 2.17 | Br 74% | 2.09 | 1.52 | 1.41 | 1.67 |
| 44 | 2.21 | Br 77% | 1.20 | 1.71 | 1.03 | 1.31 |
| 45 | 2.27 | Br 63% | 1.31 | 1.26 | 1.13 | 1.23 |
| 46 | 2.28 | Br 67% | 1.29 | 1.27 | 1.29 | 1.28 |
| 47 | 2.33 | Br 72% | 1.37 | 1.13 | 1.22 | 1.24 |
| 48 | 2.36 | Br 66% | 1.54 | 1.11 | 1.31 | 1.32 |
| 49 | 2.39 | Br 94% | 1.62 | 1.66 | 2.15 | 1.81 |
| 50 | 2.44 | Br 69% | 1.80 | 1.22 | 1.57 | 1.53 |
| 51 | 2.51 | Br 66% | 1.47 | 1.78 | 1.47 | 1.58 |
| 52 | 2.56 | Br 61% | 1.00 | 1.11 | 1.03 | 1.05 |
| 53 | 2.62 | Br 69% | 1.56 | 1.60 | 1.58 | 1.58 |
| 54 | 2.64 | Br 69% | 1.36 | 2.07 | 1.29 | 1.57 |
| 55 | 2.70 | Br 77% | 1.25 | 1.84 | 1.67 | 1.59 |
| 56 | 2.74 | Br 63% | 1.52 | 1.65 | 1.44 | 1.54 |
| 57 | 2.78 | Br 80% | 1.21 | 1.70 | 1.55 | 1.49 |
| 58 | 2.86 | Br 74% | 1.65 | 1.62 | 1.06 | 1.44 |
| 59 | 2.90 | Br 67% | 1.37 | 1.25 | 1.74 | 1.45 |
| 60 | 2.93 | Br 68% | 1.56 | 1.76 | 1.28 | 1.53 |
| 61 | 2.99 | Br 78% | 1.24 | 1.75 | 1.24 | 1.41 |
| 62 | 3.02 | Br 73% | 1.30 | 1.83 | 1.29 | 1.48 |
| 63 | 3.05 | Br 71% | 1.44 | 1.67 | 1.26 | 1.46 |
| 64 | 3.16 | Br 55% | 1.61 | 1.78 | 1.66 | 1.68 |
| 65 | 3.17 | Br 74% | 1.52 | 2.28 | 1.69 | 1.83 |
| 66 | 3.20 | Br 75% | 1.52 | 1.63 | 1.30 | 1.48 |
| 67 | 3.26 | Br 58% | 1.78 | 1.73 | 1.77 | 1.76 |
| 68 | 3.31 | Br 60% | 2.21 | 1.49 | 1.27 | 1.66 |
| 69 | 3.35 | Br 79% | 1.11 | 1.68 | 1.30 | 1.36 |
| 70 | 3.37 | Br 71% | 1.12 | 1.66 | 1.39 | 1.39 |
| 71 | 3.40 | Br 61% | 1.12 | 1.61 | 1.72 | 1.49 |
| 72 | 3.48 | Br 76% | 1.75 | 1.92 | 1.30 | 1.66 |
| 73 | 3.49 | Br 70% | 1.38 | 1.90 | 1.69 | 1.66 |
| 74 | 3.55 | Br 55% | 0.91 | 1.63 | 1.35 | 1.30 |
| 75 | 3.55 | Br 67% | 1.60 | 1.44 | 1.40 | 1.48 |
| 76 | 3.60 | Br 67% | 1.05 | 2.00 | 1.43 | 1.49 |
| 77 | 3.62 | Br 79% | 1.42 | 1.65 | 1.70 | 1.59 |
| 78 | 3.64 | Br 83% | 1.50 | 1.51 | 1.17 | 1.39 |
| 79 | 3.67 | Br 77% | 1.70 | 1.35 | 1.76 | 1.60 |
| 80 | 3.71 | Br 83% | 1.81 | 1.61 | 1.59 | 1.67 |
| 81 | 3.72 | Br 71% | 1.27 | 1.63 | 1.21 | 1.37 |
| 82 | 3.74 | Br 76% | 2.09 | 1.58 | 1.45 | 1.71 |
| 83 | 3.78 | Br 84% | 1.79 | 1.56 | 1.44 | 1.60 |
| 84 | 3.83 | Br 88% | 2.08 | 1.10 | 1.05 | 1.41 |
| 85 | 3.85 | Br 84% | 1.35 | 1.55 | 1.35 | 1.41 |
| 86 | 3.90 | Br 87% | 1.89 | 1.93 | 0.93 | 1.58 |
| 87 | 3.92 | Br 73% | 2.06 | 1.68 | 1.75 | 1.83 |
| 88 | 3.94 | Br 75% | 1.19 | 1.89 | 1.90 | 1.66 |
| 89 | 3.97 | Br 85% | 1.09 | 2.03 | 1.56 | 1.56 |
| 90 | 4.04 | Br 87% | 1.90 | 1.78 | 1.15 | 1.61 |
| 91 | 4.09 | Br 83% | 0.99 | 1.80 | 1.99 | 1.59 |
| 92 | 4.42 | Br 59% | 1.11 | 1.34 | 1.11 | 1.19 |
| 93 | 5.45 | Br 98% | 0.82 | 0.60 | 1.08 | 0.83 |
| 94 | 5.46 | Br 98% | 0.82 | 0.60 | 1.08 | 0.83 |
| 95 | 5.49 | Br 96% | 0.93 | 0.47 | 1.11 | 0.84 |
| 96 | 5.52 | Br 98% | 0.70 | 0.69 | 0.90 | 0.76 |
| 97 | 5.93 | Zn 53% | 0.55 | 0.67 | 1.09 | 0.77 |
| 98 | 5.97 | Zn 54% | 0.70 | 0.52 | 0.96 | 0.73 |
| 99 | 6.01 | Zn 54% | 0.65 | 0.66 | 1.35 | 0.88 |
| 100 | 6.02 | Zn 54% | 0.69 | 0.51 | 1.15 | 0.78 |
| 101 | 6.48 | Zn 52% | 0.67 | 0.79 | 1.38 | 0.95 |
| 102 | 6.62 | Zn 57% | 0.57 | 0.61 | 1.08 | 0.75 |
| 103 | 6.64 | Zn 57% | 0.58 | 0.61 | 1.12 | 0.77 |
| 104 | 6.84 | Zn 59% | 0.84 | 0.58 | 1.25 | 0.89 |
| 105 | 6.86 | Zn 59% | 0.84 | 0.56 | 1.24 | 0.88 |
| 106 | 6.86 | Zn 60% | 0.72 | 0.70 | 1.16 | 0.86 |
| 107 | 6.99 | Zn 59% | 0.70 | 0.54 | 0.97 | 0.74 |
| 108 | 7.39 | Zn 60% | 0.76 | 0.51 | 0.90 | 0.72 |

Over the whole mesh, with the branches numbered by frequency at each wave vector:

| Branch | Range (THz) | Mean γ | Its standard deviation | Heat capacity at 300 K (k) | Mostly |
| --- | --- | --- | --- | --- | --- |
| 1 | 0.14 to 0.98 | 1.04 | 0.41 | 0.999 | Br 57% |
| 2 | 0.17 to 1.01 | 1.12 | 0.31 | 0.999 | Br 57% |
| 3 | 0.29 to 1.04 | 1.18 | 0.34 | 0.999 | Br 58% |
| 4 | 0.42 to 1.07 | 1.15 | 0.34 | 0.998 | Br 59% |
| 5 | 0.54 to 1.11 | 1.27 | 0.32 | 0.998 | Br 60% |
| 6 | 0.66 to 1.15 | 1.21 | 0.29 | 0.998 | Br 59% |
| 7 | 0.74 to 1.18 | 1.21 | 0.29 | 0.998 | Br 60% |
| 8 | 0.86 to 1.22 | 1.27 | 0.29 | 0.997 | Br 61% |
| 9 | 0.92 to 1.24 | 1.21 | 0.31 | 0.997 | Br 62% |
| 10 | 1.03 to 1.28 | 1.26 | 0.24 | 0.997 | Br 59% |
| 11 | 1.18 to 1.30 | 1.22 | 0.23 | 0.997 | Br 60% |
| 12 | 1.21 to 1.33 | 1.22 | 0.24 | 0.997 | Br 60% |
| 13 | 1.26 to 1.36 | 1.24 | 0.25 | 0.996 | Br 60% |
| 14 | 1.29 to 1.40 | 1.31 | 0.28 | 0.996 | Br 59% |
| 15 | 1.32 to 1.43 | 1.43 | 0.40 | 0.996 | Br 58% |
| 16 | 1.36 to 1.46 | 1.38 | 0.26 | 0.996 | Br 57% |
| 17 | 1.39 to 1.49 | 1.41 | 0.31 | 0.996 | Br 57% |
| 18 | 1.42 to 1.52 | 1.44 | 0.26 | 0.995 | Br 57% |
| 19 | 1.45 to 1.56 | 1.45 | 0.23 | 0.995 | Br 56% |
| 20 | 1.48 to 1.58 | 1.46 | 0.21 | 0.995 | Br 57% |
| 21 | 1.53 to 1.62 | 1.47 | 0.19 | 0.995 | Br 56% |
| 22 | 1.57 to 1.64 | 1.54 | 0.20 | 0.995 | Br 58% |
| 23 | 1.59 to 1.68 | 1.56 | 0.20 | 0.994 | Br 57% |
| 24 | 1.64 to 1.71 | 1.54 | 0.19 | 0.994 | Br 58% |
| 25 | 1.65 to 1.75 | 1.48 | 0.19 | 0.994 | Br 58% |
| 26 | 1.69 to 1.80 | 1.52 | 0.16 | 0.994 | Br 58% |
| 27 | 1.73 to 1.83 | 1.54 | 0.15 | 0.993 | Br 59% |
| 28 | 1.75 to 1.89 | 1.57 | 0.14 | 0.993 | Br 61% |
| 29 | 1.78 to 1.92 | 1.56 | 0.16 | 0.993 | Br 64% |
| 30 | 1.80 to 1.94 | 1.57 | 0.17 | 0.993 | Br 65% |
| 31 | 1.84 to 1.98 | 1.57 | 0.18 | 0.992 | Br 66% |
| 32 | 1.87 to 2.03 | 1.66 | 0.17 | 0.992 | Br 68% |
| 33 | 1.90 to 2.14 | 1.68 | 0.21 | 0.991 | Br 68% |
| 34 | 1.92 to 2.16 | 1.71 | 0.21 | 0.991 | Br 70% |
| 35 | 1.94 to 2.19 | 1.70 | 0.21 | 0.991 | Br 70% |
| 36 | 1.97 to 2.24 | 1.67 | 0.20 | 0.991 | Br 71% |
| 37 | 2.01 to 2.29 | 1.67 | 0.19 | 0.990 | Br 70% |
| 38 | 2.05 to 2.32 | 1.67 | 0.15 | 0.990 | Br 67% |
| 39 | 2.10 to 2.36 | 1.67 | 0.18 | 0.990 | Br 67% |
| 40 | 2.13 to 2.41 | 1.71 | 0.21 | 0.989 | Br 67% |
| 41 | 2.14 to 2.45 | 1.76 | 0.19 | 0.989 | Br 69% |
| 42 | 2.16 to 2.50 | 1.72 | 0.17 | 0.988 | Br 71% |
| 43 | 2.19 to 2.52 | 1.66 | 0.14 | 0.988 | Br 71% |
| 44 | 2.22 to 2.55 | 1.58 | 0.14 | 0.988 | Br 69% |
| 45 | 2.26 to 2.57 | 1.53 | 0.13 | 0.987 | Br 69% |
| 46 | 2.29 to 2.61 | 1.56 | 0.13 | 0.987 | Br 69% |
| 47 | 2.33 to 2.65 | 1.55 | 0.13 | 0.987 | Br 70% |
| 48 | 2.36 to 2.69 | 1.54 | 0.12 | 0.986 | Br 69% |
| 49 | 2.40 to 2.70 | 1.57 | 0.13 | 0.986 | Br 73% |
| 50 | 2.43 to 2.73 | 1.53 | 0.11 | 0.986 | Br 71% |
| 51 | 2.47 to 2.76 | 1.51 | 0.12 | 0.986 | Br 71% |
| 52 | 2.52 to 2.80 | 1.49 | 0.13 | 0.985 | Br 72% |
| 53 | 2.53 to 2.81 | 1.49 | 0.10 | 0.985 | Br 72% |
| 54 | 2.63 to 2.84 | 1.52 | 0.10 | 0.984 | Br 72% |
| 55 | 2.70 to 2.86 | 1.49 | 0.11 | 0.984 | Br 72% |
| 56 | 2.74 to 2.88 | 1.48 | 0.10 | 0.984 | Br 70% |
| 57 | 2.76 to 2.92 | 1.50 | 0.10 | 0.983 | Br 70% |
| 58 | 2.78 to 2.94 | 1.46 | 0.10 | 0.983 | Br 70% |
| 59 | 2.82 to 2.97 | 1.48 | 0.10 | 0.982 | Br 71% |
| 60 | 2.86 to 3.00 | 1.47 | 0.09 | 0.982 | Br 71% |
| 61 | 2.89 to 3.02 | 1.48 | 0.10 | 0.981 | Br 73% |
| 62 | 2.92 to 3.04 | 1.48 | 0.10 | 0.981 | Br 72% |
| 63 | 2.98 to 3.08 | 1.51 | 0.10 | 0.981 | Br 73% |
| 64 | 3.01 to 3.16 | 1.53 | 0.10 | 0.980 | Br 72% |
| 65 | 3.04 to 3.19 | 1.50 | 0.14 | 0.980 | Br 73% |
| 66 | 3.08 to 3.22 | 1.51 | 0.12 | 0.979 | Br 72% |
| 67 | 3.12 to 3.26 | 1.49 | 0.11 | 0.979 | Br 72% |
| 68 | 3.17 to 3.31 | 1.51 | 0.11 | 0.978 | Br 74% |
| 69 | 3.21 to 3.34 | 1.52 | 0.10 | 0.978 | Br 74% |
| 70 | 3.23 to 3.38 | 1.47 | 0.13 | 0.977 | Br 75% |
| 71 | 3.28 to 3.43 | 1.49 | 0.11 | 0.976 | Br 78% |
| 72 | 3.29 to 3.48 | 1.51 | 0.10 | 0.976 | Br 78% |
| 73 | 3.32 to 3.50 | 1.54 | 0.09 | 0.975 | Br 78% |
| 74 | 3.34 to 3.54 | 1.55 | 0.09 | 0.975 | Br 77% |
| 75 | 3.39 to 3.58 | 1.62 | 0.09 | 0.974 | Br 76% |
| 76 | 3.41 to 3.61 | 1.62 | 0.08 | 0.974 | Br 78% |
| 77 | 3.44 to 3.62 | 1.60 | 0.09 | 0.974 | Br 78% |
| 78 | 3.47 to 3.65 | 1.58 | 0.08 | 0.973 | Br 79% |
| 79 | 3.51 to 3.68 | 1.61 | 0.07 | 0.973 | Br 79% |
| 80 | 3.53 to 3.72 | 1.62 | 0.07 | 0.972 | Br 79% |
| 81 | 3.57 to 3.73 | 1.58 | 0.06 | 0.972 | Br 79% |
| 82 | 3.59 to 3.76 | 1.59 | 0.06 | 0.971 | Br 79% |
| 83 | 3.62 to 3.80 | 1.59 | 0.09 | 0.971 | Br 79% |
| 84 | 3.67 to 3.84 | 1.51 | 0.10 | 0.970 | Br 82% |
| 85 | 3.71 to 3.90 | 1.50 | 0.09 | 0.970 | Br 80% |
| 86 | 3.74 to 3.92 | 1.58 | 0.09 | 0.969 | Br 78% |
| 87 | 3.77 to 3.95 | 1.59 | 0.10 | 0.968 | Br 78% |
| 88 | 3.80 to 4.00 | 1.57 | 0.08 | 0.968 | Br 78% |
| 89 | 3.83 to 4.07 | 1.53 | 0.07 | 0.967 | Br 76% |
| 90 | 3.88 to 4.19 | 1.55 | 0.06 | 0.966 | Br 74% |
| 91 | 3.92 to 4.26 | 1.48 | 0.08 | 0.965 | Br 71% |
| 92 | 4.06 to 4.38 | 1.41 | 0.10 | 0.963 | Br 66% |
| 93 | 5.40 to 5.45 | 0.79 | 0.03 | 0.940 | Br 97% |
| 94 | 5.41 to 5.46 | 0.75 | 0.03 | 0.939 | Br 98% |
| 95 | 5.43 to 5.49 | 0.81 | 0.03 | 0.939 | Br 97% |
| 96 | 5.46 to 5.52 | 0.75 | 0.03 | 0.938 | Br 98% |
| 97 | 5.94 to 6.12 | 0.82 | 0.03 | 0.926 | Zn 52% |
| 98 | 5.97 to 6.15 | 0.77 | 0.03 | 0.925 | Zn 52% |
| 99 | 6.01 to 6.20 | 0.78 | 0.06 | 0.924 | Zn 53% |
| 100 | 6.02 to 6.40 | 0.80 | 0.03 | 0.922 | Zn 53% |
| 101 | 6.47 to 6.60 | 0.91 | 0.05 | 0.914 | Zn 53% |
| 102 | 6.58 to 6.64 | 0.73 | 0.03 | 0.912 | Zn 58% |
| 103 | 6.61 to 6.77 | 0.84 | 0.04 | 0.910 | Zn 55% |
| 104 | 6.71 to 6.85 | 0.82 | 0.03 | 0.907 | Zn 57% |
| 105 | 6.81 to 6.95 | 0.83 | 0.03 | 0.904 | Zn 59% |
| 106 | 6.87 to 7.04 | 0.83 | 0.02 | 0.903 | Zn 60% |
| 107 | 6.94 to 7.08 | 0.80 | 0.04 | 0.901 | Zn 59% |
| 108 | 7.00 to 7.36 | 0.80 | 0.02 | 0.898 | Zn 60% |

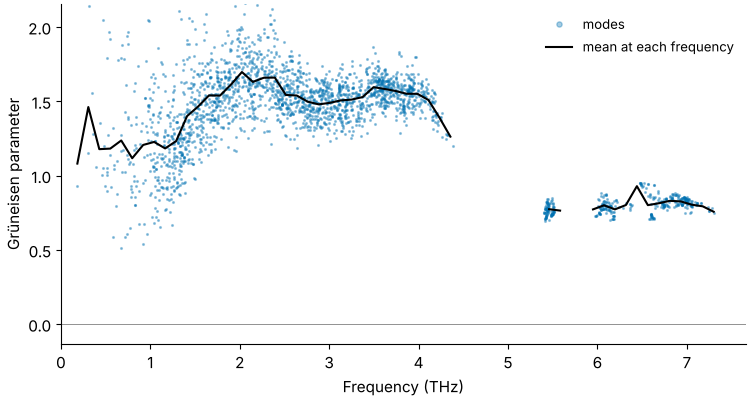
The volume Grüneisen parameters of 2,500 modes of S271 picked at random from the mesh, of which 10 lie outside the plot. A positive one softens as the crystal swells. Modes with a negative one hold 0.0% of the heat capacity at 300 K.

#### Expansion to first order

Warming at a fixed cell builds up a thermal pressure, positive in compression, whose slope with temperature is Σ c·γᵢ/V over the modes, where c is a mode's heat capacity. Letting the cell yield turns that into α = S·Σ c·γ/V. At 300 K, Cv = 2.9264 k per atom and V = 32.323 Å³ per atom, so Cv/V = 1.2500 MPa/K.

| Direction | γ, weighted by heat capacity | Thermal pressure's slope (MPa/K) | α (10⁻⁶/K) |
| --- | --- | --- | --- |
| xx | 1.490 | 1.862 | 26.09 |
| yy | 1.531 | 1.914 | 27.15 |
| zz | 1.175 | 1.469 | 12.60 |
| yz | −0.076 | −0.095 | −5.52 |
| xz | −0.015 | −0.019 | −3.62 |
| xy | −0.032 | −0.040 | −9.99 |

The first three add up to a volume coefficient of 65.8×10⁻⁶/K, and the shears are engineering strains. The tensor's principal values are 11.6, 22.6, 31.7×10⁻⁶/K. Zero-point motion alone swells the static cell by 0.46% in volume. The heat capacity at constant pressure adds T·V·α·C·α, which is 0.0843 k per atom at 300 K.

| T (K) | γ = αBV/Cv | α along a (10⁻⁶/K) | along b | along c | α volume | Volume over the static one (%) | Cp (J/(K mol of atoms)) |
| --- | --- | --- | --- | --- | --- | --- | --- |
| 30 | 1.433 | 10.54 | 10.71 | 0.57 | 22.04 | 0.479 | 7.905 |
| 40 | 1.450 | 14.38 | 14.84 | 2.28 | 31.76 | 0.506 | 11.272 |
| 50 | 1.451 | 17.18 | 17.87 | 3.94 | 39.28 | 0.542 | 13.942 |
| 75 | 1.436 | 21.25 | 22.24 | 7.08 | 50.88 | 0.657 | 18.297 |
| 100 | 1.421 | 23.21 | 24.27 | 8.98 | 56.79 | 0.792 | 20.699 |
| 125 | 1.411 | 24.28 | 25.34 | 10.13 | 60.09 | 0.938 | 22.119 |
| 150 | 1.404 | 24.91 | 25.96 | 10.86 | 62.07 | 1.091 | 23.019 |
| 200 | 1.396 | 25.58 | 26.61 | 11.67 | 64.21 | 1.408 | 24.064 |
| 250 | 1.392 | 25.91 | 26.92 | 12.08 | 65.26 | 1.732 | 24.649 |
| 300 | 1.390 | 26.09 | 27.09 | 12.32 | 65.85 | 2.060 | 25.033 |
| 350 | 1.388 | 26.20 | 27.20 | 12.46 | 66.21 | 2.390 | 25.316 |
| 400 | 1.387 | 26.28 | 27.27 | 12.55 | 66.45 | 2.721 | 25.545 |
| 450 | 1.387 | 26.33 | 27.32 | 12.62 | 66.61 | 3.054 | 25.741 |
| 500 | 1.386 | 26.36 | 27.35 | 12.67 | 66.73 | 3.387 | 25.917 |
| 600 | 1.386 | 26.41 | 27.39 | 12.73 | 66.88 | 4.056 | 26.231 |
| 700 | 1.385 | 26.44 | 27.42 | 12.77 | 66.98 | 4.725 | 26.518 |
| 800 | 1.385 | 26.46 | 27.44 | 12.79 | 67.04 | 5.395 | 26.789 |

Under 30 K the mesh is too coarse for the few modes that count. By 900 K the strain from warming has passed 1.7% in the mean or 3% in one direction, and a theory of first order gives no value.

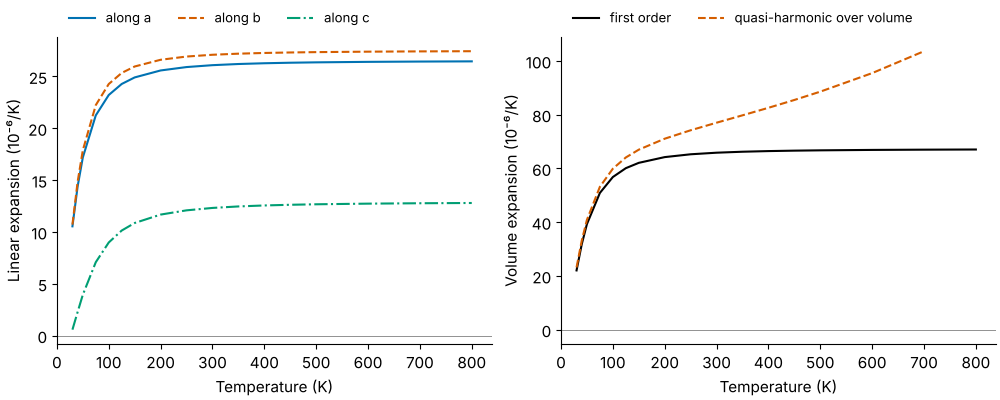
The coefficients of thermal expansion of S271, along the conventional cell's axes to first order (left) and of its volume (right). The first-order curves end before the strain from warming passes 1.7% in the mean or 3% in one direction. The quasi-harmonic curve ends where its least free energy leaves the volumes in the fit, or at 1,000 K.

#### The quasi-harmonic approximation over volume

At each of these volumes the cell's shape and the atoms were relaxed in the static potential, and the phonons were calculated again. Energies are in meV per atom, the static one being measured from the static minimum.

| Change (%) | Volume (Å³/atom) | Static energy | Static pressure (GPa) | Lowest mode (THz) | Mean (THz) | Phonons' free energy at 0 K | 300 K | 600 K | 900 K | In the fit |
| --- | --- | --- | --- | --- | --- | --- | --- | --- | --- | --- |
| −3.5 | 31.191 | 3.52 | 1.038 | 0.14 | 3.175 | 19.70 | −62.72 | −234.55 | −446.60 | yes |
| −2.0 | 31.676 | 1.11 | 0.564 | 0.14 | 3.112 | 19.31 | −64.35 | −237.76 | −451.40 | yes |
| −1.0 | 31.999 | 0.27 | 0.273 | 0.14 | 3.073 | 19.06 | −65.42 | −239.85 | −454.53 | yes |
| 0.0 | 32.323 | 0.00 | 0.000 | 0.14 | 3.033 | 18.82 | −66.50 | −241.98 | −457.71 | yes |
| 1.0 | 32.646 | 0.26 | −0.255 | 0.14 | 2.994 | 18.57 | −67.61 | −244.17 | −461.00 | yes |
| 2.0 | 32.969 | 1.02 | −0.493 | 0.14 | 2.957 | 18.34 | −68.70 | −246.32 | −464.20 | yes |
| 3.5 | 33.454 | 3.02 | −0.821 | 0.13 | 2.902 | 18.01 | −70.36 | −249.58 | −469.09 | yes |
| 5.0 | 33.939 | 5.95 | −1.112 | 0.13 | 2.851 | 17.69 | −72.00 | −252.82 | −473.94 | yes |
| 7.0 | 34.585 | 11.13 | −1.445 | 0.12 | 2.787 | 17.29 | −74.27 | −257.32 | −480.67 | yes |
| 9.5 | 35.393 | 18.04 | −1.553 | 0.04 | 2.754 | 17.09 | −76.06 | −260.87 | −485.98 | no |

Modes that are imaginary or under 0.1 THz are left out of the sums, and take their entropy with them. So the fit uses the longest run of volumes round the static one in which a real lowest mode keeps a third of its frequency, the share that is left out changes by under 0.05%, the cell relaxed, and the results lie on smooth curves.

The static energy is fitted by a third-order Birch–Murnaghan curve, which gives the calculated pressures within 0.01 GPa, and the phonons' free energy by a parabola, which misses it at 300 K by at most 0.021 meV per atom. Their sum F is least at the equilibrium volume. There B = V·∂²F/∂V², α = (∂s/∂V)/B with s the entropy, and Cp = Cv + T·V·B·α².

| T (K) | Volume (Å³/atom) | B (GPa) | α volume (10⁻⁶/K) | The same to first order | Cp (J/(K mol of atoms)) |
| --- | --- | --- | --- | --- | --- |
| 0 | 32.4683 | 26.0 | 0.0 | 0.0 | 0.000 |
| 50 | 32.4972 | 25.7 | 40.8 | 39.3 | 14.033 |
| 75 | 32.5362 | 25.4 | 53.2 | 50.9 | 18.378 |
| 100 | 32.5820 | 25.1 | 59.9 | 56.8 | 20.770 |
| 125 | 32.6329 | 24.9 | 64.1 | 60.1 | 22.185 |
| 150 | 32.6864 | 24.6 | 67.0 | 62.1 | 23.085 |
| 200 | 32.7992 | 24.0 | 71.1 | 64.2 | 24.139 |
| 250 | 32.9188 | 23.4 | 74.2 | 65.3 | 24.746 |
| 300 | 33.0436 | 22.8 | 77.0 | 65.8 | 25.167 |
| 350 | 33.1734 | 22.1 | 79.8 | 66.2 | 25.500 |
| 400 | 33.3083 | 21.5 | 82.6 | 66.4 | 25.793 |
| 450 | 33.4483 | 20.9 | 85.5 | 66.6 | 26.069 |
| 500 | 33.5942 | 20.2 | 88.6 | 66.7 | 26.342 |
| 600 | 33.9048 | 18.9 | 95.5 | 66.9 | 26.913 |
| 700 | 34.2433 | 17.5 | 103.6 | 67.0 | 27.560 |

By 800 K the least free energy has left the volumes in the fit, and no value is given.

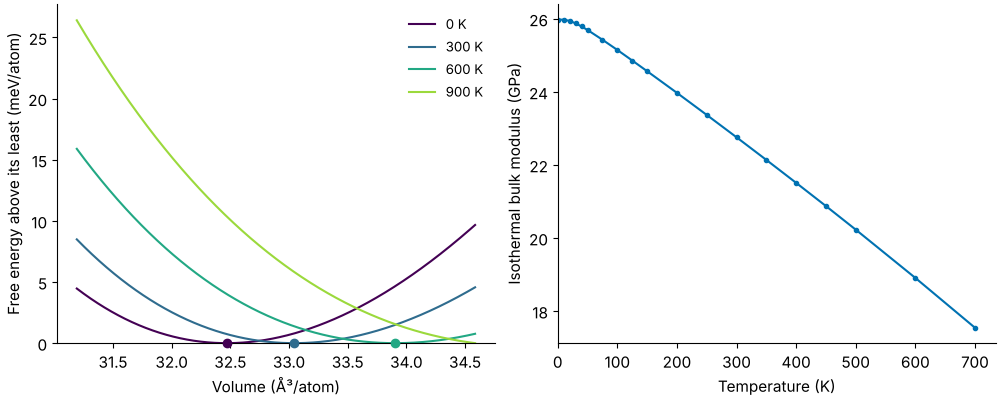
The fitted quasi-harmonic free energy of S271 against volume, each curve measured from its own lowest value, with a dot on each minimum that lies inside the range (left). The bulk modulus is the curvature at the minimum (right).

#### Error bars

The first-order calculation was repeated with a supercell of 144 atoms, a mesh of 8×8×2 and strains of ±1.0%. Its lowest mode is 0.21 THz. At 300 K the two runs give the following.

| Run | α along a (10⁻⁶/K) | along b | along c | α volume | γ = αBV/Cv | Static B (GPa) | Cp (J/(K mol of atoms)) | Entropy (J/(K mol of atoms)) |
| --- | --- | --- | --- | --- | --- | --- | --- | --- |
| Main | 26.09 | 27.09 | 12.32 | 65.85 | 1.39 | 26.38 | 25.03 | 46.96 |
| Repeated | 26.08 | 26.78 | 12.90 | 65.98 | 1.39 | 26.39 | 25.03 | 47.00 |

The fit over volume was repeated without an outer volume.

| Fit | B (GPa) | α volume (10⁻⁶/K) |
| --- | --- | --- |
| All volumes | 22.76 | 77.01 |
| Without the smallest | 22.74 | 77.01 |
| Without the largest | 22.96 | 76.08 |

| Value | Source | Arithmetic | Change |
| --- | --- | --- | --- |
| Volume expansion, first order (10⁻⁶/K) | supercell, mesh and strain | 65.98 − 65.85 | 0.13 |
| Volume expansion, first order (10⁻⁶/K) | the two theories | 77.01 − 65.85 | 11.16 |
| Volume expansion, quasi-harmonic over volume (10⁻⁶/K) | the two theories | 65.85 − 77.01 | −11.16 |
| Volume expansion, quasi-harmonic over volume (10⁻⁶/K) | the fit's range | 76.08 − 77.01 | −0.93 |
| Grüneisen parameter, αBV/Cv | supercell, mesh and strain | 1.39 − 1.39 | 0.00 |
| Grüneisen parameter, αBV/Cv | the two theories | 11.16 × 0.0211, which is BV/Cv in 10⁶ K | 0.24 |
| Cp (J/(K mol of atoms)) | supercell, mesh and strain | 25.03 − 25.03 | 0.00 |
| Cp (J/(K mol of atoms)) | the expansion's bar | 2 × 11.16/65.85 × 0.70, which is Cp − Cv | 0.24 |
| Vibrational entropy (J/(K mol of atoms)) | supercell, mesh and strain | 47.00 − 46.96 | 0.04 |
| Static bulk modulus (GPa) | supercell, mesh and strain | 26.39 − 26.38 | 0.01 |
| Bulk modulus, quasi-harmonic over volume (GPa) | the fit's range | 22.96 − 22.76 | 0.20 |

A value's bar is the root of the sum of the squares of its changes, and at least one in the last place that is printed.

### The polymorph's values

| At 300 K | Value | Error bar | The bar covers |
| --- | --- | --- | --- |
| Volume expansion, first order (10⁻⁶/K) | 65.8 | ±11.2 | supercell, mesh and strain; the two theories |
| Volume expansion, quasi-harmonic over volume (10⁻⁶/K) | 77.0 | ±11.2 | the two theories; the fit's range |
| Grüneisen parameter, αBV/Cv | 1.39 | ±0.24 | supercell, mesh and strain; the two theories |
| Cp (J/(K mol of atoms)) | 25.03 | ±0.24 | supercell, mesh and strain; the expansion's bar |
| Vibrational entropy (J/(K mol of atoms)) | 46.96 | ±0.04 | supercell, mesh and strain |
| Static bulk modulus (GPa) | 26.4 | ±0.1 | supercell, mesh and strain |
| Bulk modulus, quasi-harmonic over volume (GPa) | 22.8 | ±0.2 | the fit's range |
| Cp (J/(g K)) | 0.270 | ±0.003 | supercell, mesh and strain; the expansion's bar |
| Debye temperature of the hot limit, from the mean square frequency (K) | 214 | not calculated | nothing |

The linear expansion of S271 at 300 K, to first order and in 10⁻⁶/K, is:

| Run | Along a | Along b | Along c | Least principal value | Middle | Greatest |
| --- | --- | --- | --- | --- | --- | --- |
| Main | 26.1 | 27.1 | 12.3 | 11.6 | 22.6 | 31.7 |
| Repeated with other settings | 26.1 | 26.8 | 12.9 | 12.5 | 23.4 | 30.1 |

As a test, six supercells were drawn from the harmonic phonons' own distribution of displacements, with zero-point motion. This is the rms force that the harmonic constants miss in them, as a share of the whole, at the first of 100, 300 and 600 K where it passes 40%. A large share need not shift an element's mean frequency much.

| T (K) | All atoms of S271 | Zn | Br | Ba | Eu |
| --- | --- | --- | --- | --- | --- |
| 300 | 33% | 32% | 31% | 33% | 41% |
| 600 | 45% | 43% | 44% | 42% | 54% |

No bar covers anharmonicity beyond the quasi-harmonic level or the functional's error. The potential has no spins, so magnetic order, its heat capacity and its coupling to the lattice are left out. In S271 45% of the rms force at 600 K isn't harmonic, so its values at that temperature and above are rough. For Eu in S271 41% of the rms force isn't harmonic at 300 K, so that element's motion is rough from there. No separate long-range electric term is added to the phonons, so the splitting of longitudinal from transverse optical modes is missing at Γ and rough near it. Values above room temperature assume that the phase survives.

## Thermal conductivity of the lattice of polymorph S271

The phonons here are calculated in the learned interatomic potential that was used for the structure search.

Phonons carry heat in two ways. Each mode travels as a particle until it is scattered, which gives κ = Σ c·v·v·τ/V from its heat capacity c, group velocity v and lifetime τ. Where branches lie closer together than their widths, heat also passes between them like a wave. That second part, the coherence, comes from the terms of the Green–Kubo formula that join two different branches at one wave vector, each weighted by a Lorentzian of their difference in frequency with the sum of their widths. It is negligible in simple crystals, but its share grows with temperature, and it can dominate in large or soft cells. Both need the modes' widths, and so the cubic part of the energy.

### Polymorph S271

The structure (36 atoms in the primitive cell) is at rest in the potential, and its harmonic constants come from a supercell of 288 atoms.

#### How anharmonic it is

Six supercells were drawn at each temperature from the harmonic phonons' own distribution of displacements, with zero-point motion and without modes under 0.3 THz. The measure is the rms of the force that the harmonic constants miss, over the rms of the whole force. Perturbation theory is taken here to be rough where that passes 0.4.

| T (K) | All atoms | Zn | Br | Ba | Eu |
| --- | --- | --- | --- | --- | --- |
| 100 | 0.196 | 0.214 | 0.187 | 0.169 | 0.233 |
| 300 | 0.326 | 0.315 | 0.312 | 0.330 | 0.410 |
| 600 | 0.449 | 0.430 | 0.436 | 0.422 | 0.540 |

#### Third-order force constants

Each atom of the primitive cell was moved by ±0.03 Å along each axis, together with each atom within 6.96 Å of it, in a supercell of 144 atoms. That took 57,168 supercells. From the force F on a third atom, Φ = −[F(+,+) − F(+,−) − F(−,+) + F(−,−)]/(4h²), where h is the step. The constants were kept for the 36,156 ordered sets of three atoms, the first in the primitive cell, that all lie within that range of one another. They should not depend on the order of the three, and averaging over the orders changed them by 1.23%. They should also sum to zero over any one atom, since moving the whole crystal costs nothing. The cut-off breaks that rule slightly, and restoring it changed them by 0.73%.

#### Widths

A mode decays into two others, or merges with one, at a rate given by the golden rule, and its width is that rate over 2π. The sum runs over a mesh of 147 wave vectors, of which 74 are distinct, with tetrahedra for the conservation of energy. Natural isotopes add a width that doesn't depend on temperature. Widths here are full widths in THz, and a lifetime is τ = 1/(2π × width). These are the optical modes at Γ. The rule fails for a mode that is wider than its frequency, and overstates the isotopes' width in a flat branch. No separate long-range electric term is added to the phonons, so the splitting of longitudinal from transverse optical modes is missing at Γ and rough near it.

| Mode | THz | Width at 100 K | 300 K | 600 K | From isotopes | Lifetime at 300 K (ps) |
| --- | --- | --- | --- | --- | --- | --- |
| 4 | 0.49 | 0.0050 | 0.0167 | 0.0336 | 0.0000 | 9.56 |
| 5 | 0.58 | 0.0093 | 0.0299 | 0.0603 | 0.0000 | 5.32 |
| 6 | 0.63 | 0.0107 | 0.0349 | 0.0705 | 0.0000 | 4.55 |
| 7 | 0.68 | 0.0107 | 0.0353 | 0.0712 | 0.0000 | 4.51 |
| 8 | 0.88 | 0.0183 | 0.0595 | 0.1199 | 0.0000 | 2.67 |
| 9 | 1.05 | 0.0205 | 0.0666 | 0.1342 | 0.0001 | 2.39 |
| 10 | 1.12 | 0.0175 | 0.0568 | 0.1144 | 0.0001 | 2.80 |
| 11 | 1.22 | 0.0246 | 0.0797 | 0.1607 | 0.0002 | 1.99 |
| 12 | 1.25 | 0.0235 | 0.0764 | 0.1539 | 0.0003 | 2.08 |
| 13 | 1.31 | 0.0298 | 0.0971 | 0.1959 | 0.0002 | 1.64 |
| 14 | 1.35 | 0.0162 | 0.0522 | 0.1053 | 0.0002 | 3.03 |
| 15 | 1.37 | 0.0643 | 0.2097 | 0.4228 | 0.0002 | 0.758 |
| 16 | 1.43 | 0.0326 | 0.1062 | 0.2142 | 0.0002 | 1.50 |
| 17 | 1.46 | 0.0177 | 0.0573 | 0.1155 | 0.0002 | 2.77 |
| 18 | 1.49 | 0.0276 | 0.0889 | 0.1790 | 0.0001 | 1.79 |
| 19 | 1.54 | 0.0215 | 0.0699 | 0.1410 | 0.0001 | 2.27 |
| 20 | 1.55 | 0.0204 | 0.0661 | 0.1332 | 0.0003 | 2.40 |
| 21 | 1.59 | 0.0229 | 0.0746 | 0.1504 | 0.0002 | 2.13 |
| 22 | 1.60 | 0.0208 | 0.0672 | 0.1353 | 0.0002 | 2.36 |
| 23 | 1.65 | 0.0265 | 0.0851 | 0.1714 | 0.0003 | 1.86 |
| 24 | 1.68 | 0.0203 | 0.0654 | 0.1318 | 0.0003 | 2.42 |
| 25 | 1.71 | 0.0266 | 0.0853 | 0.1716 | 0.0003 | 1.86 |
| 26 | 1.72 | 0.0276 | 0.0889 | 0.1790 | 0.0002 | 1.79 |
| 27 | 1.76 | 0.0294 | 0.0950 | 0.1914 | 0.0002 | 1.67 |
| 28 | 1.77 | 0.0255 | 0.0824 | 0.1660 | 0.0004 | 1.92 |
| 29 | 1.78 | 0.0226 | 0.0731 | 0.1474 | 0.0002 | 2.17 |
| 30 | 1.80 | 0.0290 | 0.0936 | 0.1885 | 0.0002 | 1.70 |
| 31 | 1.84 | 0.0248 | 0.0797 | 0.1606 | 0.0003 | 1.99 |
| 32 | 1.88 | 0.0273 | 0.0881 | 0.1774 | 0.0003 | 1.80 |
| 33 | 1.89 | 0.0414 | 0.1343 | 0.2707 | 0.0002 | 1.18 |
| 34 | 1.91 | 0.0369 | 0.1185 | 0.2385 | 0.0002 | 1.34 |
| 35 | 1.96 | 0.0295 | 0.0946 | 0.1904 | 0.0003 | 1.68 |
| 36 | 1.97 | 0.0325 | 0.1039 | 0.2092 | 0.0002 | 1.53 |
| 37 | 2.00 | 0.0346 | 0.1108 | 0.2230 | 0.0002 | 1.43 |
| 38 | 2.03 | 0.0311 | 0.0991 | 0.1995 | 0.0003 | 1.60 |
| 39 | 2.11 | 0.0350 | 0.1106 | 0.2223 | 0.0003 | 1.44 |
| 40 | 2.13 | 0.0377 | 0.1219 | 0.2455 | 0.0002 | 1.30 |
| 41 | 2.14 | 0.0290 | 0.0927 | 0.1866 | 0.0005 | 1.71 |
| 42 | 2.16 | 0.0287 | 0.0907 | 0.1824 | 0.0004 | 1.75 |
| 43 | 2.17 | 0.0383 | 0.1211 | 0.2434 | 0.0004 | 1.31 |
| 44 | 2.21 | 0.0327 | 0.1020 | 0.2049 | 0.0004 | 1.55 |
| 45 | 2.27 | 0.0281 | 0.0882 | 0.1771 | 0.0004 | 1.80 |
| 46 | 2.28 | 0.0308 | 0.0961 | 0.1929 | 0.0004 | 1.65 |
| 47 | 2.33 | 0.0281 | 0.0876 | 0.1759 | 0.0004 | 1.81 |
| 48 | 2.36 | 0.0308 | 0.0958 | 0.1924 | 0.0004 | 1.66 |
| 49 | 2.39 | 0.0294 | 0.0929 | 0.1868 | 0.0005 | 1.70 |
| 50 | 2.44 | 0.0306 | 0.0959 | 0.1926 | 0.0004 | 1.65 |
| 51 | 2.51 | 0.0440 | 0.1348 | 0.2703 | 0.0005 | 1.18 |
| 52 | 2.56 | 0.0319 | 0.0982 | 0.1970 | 0.0005 | 1.61 |
| 53 | 2.62 | 0.0357 | 0.1096 | 0.2196 | 0.0005 | 1.45 |
| 54 | 2.64 | 0.0535 | 0.1617 | 0.3237 | 0.0006 | 0.981 |
| 55 | 2.70 | 0.0346 | 0.1064 | 0.2133 | 0.0006 | 1.49 |
| 56 | 2.74 | 0.0466 | 0.1415 | 0.2833 | 0.0006 | 1.12 |
| 57 | 2.78 | 0.0399 | 0.1202 | 0.2406 | 0.0011 | 1.31 |
| 58 | 2.86 | 0.0457 | 0.1373 | 0.2748 | 0.0008 | 1.15 |
| 59 | 2.90 | 0.0340 | 0.1028 | 0.2059 | 0.0009 | 1.53 |
| 60 | 2.93 | 0.0532 | 0.1587 | 0.3173 | 0.0009 | 0.997 |
| 61 | 2.99 | 0.0456 | 0.1361 | 0.2722 | 0.0014 | 1.16 |
| 62 | 3.02 | 0.0444 | 0.1327 | 0.2654 | 0.0030 | 1.17 |
| 63 | 3.05 | 0.0464 | 0.1385 | 0.2771 | 0.0010 | 1.14 |
| 64 | 3.16 | 0.0515 | 0.1523 | 0.3043 | 0.0006 | 1.04 |
| 65 | 3.17 | 0.0510 | 0.1515 | 0.3030 | 0.0010 | 1.04 |
| 66 | 3.20 | 0.0411 | 0.1232 | 0.2467 | 0.0011 | 1.28 |
| 67 | 3.26 | 0.0399 | 0.1192 | 0.2384 | 0.0009 | 1.32 |
| 68 | 3.31 | 0.0495 | 0.1457 | 0.2910 | 0.0008 | 1.09 |
| 69 | 3.35 | 0.0511 | 0.1492 | 0.2977 | 0.0014 | 1.06 |
| 70 | 3.37 | 0.0476 | 0.1397 | 0.2788 | 0.0010 | 1.13 |
| 71 | 3.40 | 0.0463 | 0.1361 | 0.2718 | 0.0011 | 1.16 |
| 72 | 3.48 | 0.0540 | 0.1591 | 0.3177 | 0.0017 | 0.990 |
| 73 | 3.49 | 0.0529 | 0.1550 | 0.3093 | 0.0023 | 1.01 |
| 74 | 3.55 | 0.0568 | 0.1657 | 0.3307 | 0.0016 | 0.951 |
| 75 | 3.55 | 0.0628 | 0.1837 | 0.3667 | 0.0020 | 0.857 |
| 76 | 3.60 | 0.0494 | 0.1448 | 0.2890 | 0.0017 | 1.09 |
| 77 | 3.62 | 0.0521 | 0.1530 | 0.3054 | 0.0021 | 1.03 |
| 78 | 3.64 | 0.0527 | 0.1537 | 0.3067 | 0.0020 | 1.02 |
| 79 | 3.67 | 0.0653 | 0.1891 | 0.3769 | 0.0015 | 0.835 |
| 80 | 3.71 | 0.0623 | 0.1824 | 0.3640 | 0.0040 | 0.854 |
| 81 | 3.72 | 0.0581 | 0.1688 | 0.3367 | 0.0019 | 0.933 |
| 82 | 3.74 | 0.0496 | 0.1441 | 0.2875 | 0.0024 | 1.09 |
| 83 | 3.78 | 0.0527 | 0.1536 | 0.3065 | 0.0041 | 1.01 |
| 84 | 3.83 | 0.0742 | 0.2130 | 0.4243 | 0.0044 | 0.732 |
| 85 | 3.85 | 0.0681 | 0.1952 | 0.3887 | 0.0046 | 0.797 |
| 86 | 3.90 | 0.0483 | 0.1378 | 0.2743 | 0.0045 | 1.12 |
| 87 | 3.92 | 0.0472 | 0.1360 | 0.2709 | 0.0038 | 1.14 |
| 88 | 3.94 | 0.0501 | 0.1438 | 0.2864 | 0.0026 | 1.09 |
| 89 | 3.97 | 0.0588 | 0.1681 | 0.3347 | 0.0033 | 0.928 |
| 90 | 4.04 | 0.0405 | 0.1151 | 0.2289 | 0.0170 | 1.21 |
| 91 | 4.09 | 0.0619 | 0.1762 | 0.3507 | 0.0130 | 0.841 |
| 92 | 4.42 | 0.0938 | 0.2633 | 0.5232 | 0.0000 | 0.604 |
| 93 | 5.45 | 0.0508 | 0.1451 | 0.2890 | 0.0135 | 1.00 |
| 94 | 5.46 | 0.0480 | 0.1364 | 0.2714 | 0.0084 | 1.10 |
| 95 | 5.49 | 0.0503 | 0.1437 | 0.2861 | 0.0024 | 1.09 |
| 96 | 5.52 | 0.0512 | 0.1432 | 0.2846 | 0.0000 | 1.11 |
| 97 | 5.93 | 0.0403 | 0.1212 | 0.2427 | 0.0000 | 1.31 |
| 98 | 5.97 | 0.0300 | 0.0848 | 0.1687 | 0.0012 | 1.85 |
| 99 | 6.01 | 0.0355 | 0.1026 | 0.2046 | 0.0094 | 1.42 |
| 100 | 6.02 | 0.0274 | 0.0777 | 0.1545 | 0.0105 | 1.81 |
| 101 | 6.48 | 0.0332 | 0.0897 | 0.1776 | 0.1532 | 0.655 |
| 102 | 6.62 | 0.0256 | 0.0686 | 0.1356 | 0.0795 | 1.07 |
| 103 | 6.64 | 0.0246 | 0.0656 | 0.1297 | 0.0392 | 1.52 |
| 104 | 6.84 | 0.0309 | 0.0826 | 0.1631 | 0.0164 | 1.61 |
| 105 | 6.86 | 0.0316 | 0.0845 | 0.1669 | 0.0151 | 1.60 |
| 106 | 6.86 | 0.0197 | 0.0528 | 0.1043 | 0.0266 | 2.01 |
| 107 | 6.99 | 0.0411 | 0.1083 | 0.2136 | 0.0548 | 0.976 |
| 108 | 7.39 | 0.0620 | 0.1642 | 0.3238 | 0.0000 | 0.970 |

Over the whole mesh at 300 K, with the branches numbered by frequency and the means weighted by heat capacity:

| Branch | Mean THz | Heat capacity (kJ/(m³ K)) | Mean speed (km/s) | Mean width (THz) | Particle conductivity (mW/(m K)) |
| --- | --- | --- | --- | --- | --- |
| 1 | 0.66 | 11.8 | 1.097 | 0.0299 | 45.2 |
| 2 | 0.74 | 11.8 | 0.979 | 0.0309 | 49.2 |
| 3 | 0.81 | 11.8 | 0.869 | 0.0351 | 23.0 |
| 4 | 0.88 | 11.8 | 0.838 | 0.0354 | 28.8 |
| 5 | 0.96 | 11.8 | 0.736 | 0.0432 | 27.5 |
| 6 | 1.02 | 11.8 | 0.573 | 0.0482 | 7.8 |
| 7 | 1.07 | 11.8 | 0.541 | 0.0468 | 7.0 |
| 8 | 1.11 | 11.8 | 0.488 | 0.0496 | 4.3 |
| 9 | 1.16 | 11.8 | 0.460 | 0.0504 | 4.0 |
| 10 | 1.20 | 11.8 | 0.395 | 0.0532 | 2.5 |
| 11 | 1.24 | 11.8 | 0.296 | 0.0544 | 1.3 |
| 12 | 1.27 | 11.8 | 0.283 | 0.0584 | 1.1 |
| 13 | 1.31 | 11.8 | 0.282 | 0.0594 | 1.1 |
| 14 | 1.34 | 11.8 | 0.277 | 0.0630 | 0.9 |
| 15 | 1.37 | 11.8 | 0.257 | 0.0703 | 0.8 |
| 16 | 1.41 | 11.8 | 0.250 | 0.0671 | 0.8 |
| 17 | 1.44 | 11.8 | 0.259 | 0.0683 | 0.8 |
| 18 | 1.47 | 11.8 | 0.243 | 0.0672 | 0.7 |
| 19 | 1.51 | 11.8 | 0.274 | 0.0692 | 0.8 |
| 20 | 1.54 | 11.8 | 0.240 | 0.0686 | 0.7 |
| 21 | 1.57 | 11.8 | 0.246 | 0.0692 | 0.7 |
| 22 | 1.61 | 11.8 | 0.229 | 0.0710 | 0.6 |
| 23 | 1.64 | 11.8 | 0.224 | 0.0698 | 0.5 |
| 24 | 1.67 | 11.8 | 0.238 | 0.0710 | 0.6 |
| 25 | 1.70 | 11.8 | 0.221 | 0.0716 | 0.5 |
| 26 | 1.74 | 11.8 | 0.242 | 0.0741 | 0.6 |
| 27 | 1.77 | 11.8 | 0.201 | 0.0756 | 0.4 |
| 28 | 1.81 | 11.8 | 0.281 | 0.0777 | 0.8 |
| 29 | 1.84 | 11.8 | 0.290 | 0.0800 | 0.8 |
| 30 | 1.88 | 11.8 | 0.254 | 0.0821 | 0.6 |
| 31 | 1.91 | 11.8 | 0.286 | 0.0845 | 0.7 |
| 32 | 1.95 | 11.8 | 0.257 | 0.0884 | 0.5 |
| 33 | 2.00 | 11.8 | 0.372 | 0.0965 | 1.0 |
| 34 | 2.04 | 11.8 | 0.351 | 0.0983 | 0.9 |
| 35 | 2.08 | 11.8 | 0.309 | 0.1014 | 0.7 |
| 36 | 2.11 | 11.8 | 0.348 | 0.1036 | 0.8 |
| 37 | 2.15 | 11.7 | 0.314 | 0.1050 | 0.7 |
| 38 | 2.18 | 11.7 | 0.333 | 0.1091 | 0.7 |
| 39 | 2.22 | 11.7 | 0.338 | 0.1123 | 0.7 |
| 40 | 2.26 | 11.7 | 0.361 | 0.1167 | 0.8 |
| 41 | 2.29 | 11.7 | 0.375 | 0.1182 | 0.8 |
| 42 | 2.33 | 11.7 | 0.406 | 0.1194 | 1.0 |
| 43 | 2.37 | 11.7 | 0.412 | 0.1243 | 1.0 |
| 44 | 2.40 | 11.7 | 0.421 | 0.1234 | 1.0 |
| 45 | 2.43 | 11.7 | 0.399 | 0.1172 | 1.0 |
| 46 | 2.46 | 11.7 | 0.372 | 0.1173 | 0.9 |
| 47 | 2.49 | 11.7 | 0.402 | 0.1171 | 1.0 |
| 48 | 2.53 | 11.7 | 0.384 | 0.1179 | 0.9 |
| 49 | 2.55 | 11.7 | 0.375 | 0.1168 | 0.9 |
| 50 | 2.59 | 11.7 | 0.365 | 0.1199 | 0.8 |
| 51 | 2.62 | 11.7 | 0.357 | 0.1202 | 0.8 |
| 52 | 2.65 | 11.7 | 0.341 | 0.1212 | 0.7 |
| 53 | 2.68 | 11.7 | 0.327 | 0.1191 | 0.7 |
| 54 | 2.72 | 11.7 | 0.291 | 0.1234 | 0.5 |
| 55 | 2.76 | 11.7 | 0.272 | 0.1217 | 0.5 |
| 56 | 2.79 | 11.7 | 0.271 | 0.1219 | 0.4 |
| 57 | 2.83 | 11.7 | 0.256 | 0.1288 | 0.4 |
| 58 | 2.86 | 11.7 | 0.251 | 0.1269 | 0.4 |
| 59 | 2.89 | 11.7 | 0.232 | 0.1258 | 0.3 |
| 60 | 2.93 | 11.7 | 0.231 | 0.1323 | 0.3 |
| 61 | 2.96 | 11.6 | 0.267 | 0.1319 | 0.4 |
| 62 | 3.00 | 11.6 | 0.229 | 0.1273 | 0.3 |
| 63 | 3.03 | 11.6 | 0.191 | 0.1292 | 0.2 |
| 64 | 3.07 | 11.6 | 0.280 | 0.1313 | 0.4 |
| 65 | 3.11 | 11.6 | 0.209 | 0.1311 | 0.3 |
| 66 | 3.14 | 11.6 | 0.244 | 0.1311 | 0.3 |
| 67 | 3.18 | 11.6 | 0.225 | 0.1271 | 0.3 |
| 68 | 3.22 | 11.6 | 0.266 | 0.1349 | 0.4 |
| 69 | 3.25 | 11.6 | 0.240 | 0.1328 | 0.3 |
| 70 | 3.30 | 11.6 | 0.270 | 0.1433 | 0.4 |
| 71 | 3.34 | 11.6 | 0.235 | 0.1412 | 0.3 |
| 72 | 3.38 | 11.6 | 0.257 | 0.1430 | 0.3 |
| 73 | 3.42 | 11.6 | 0.268 | 0.1441 | 0.4 |
| 74 | 3.45 | 11.6 | 0.257 | 0.1520 | 0.3 |
| 75 | 3.49 | 11.6 | 0.270 | 0.1538 | 0.3 |
| 76 | 3.52 | 11.6 | 0.273 | 0.1565 | 0.3 |
| 77 | 3.55 | 11.6 | 0.248 | 0.1544 | 0.3 |
| 78 | 3.58 | 11.5 | 0.232 | 0.1583 | 0.3 |
| 79 | 3.61 | 11.5 | 0.223 | 0.1573 | 0.2 |
| 80 | 3.63 | 11.5 | 0.251 | 0.1563 | 0.3 |
| 81 | 3.67 | 11.5 | 0.230 | 0.1635 | 0.2 |
| 82 | 3.70 | 11.5 | 0.257 | 0.1557 | 0.3 |
| 83 | 3.74 | 11.5 | 0.249 | 0.1710 | 0.3 |
| 84 | 3.78 | 11.5 | 0.221 | 0.1883 | 0.2 |
| 85 | 3.81 | 11.5 | 0.262 | 0.1866 | 0.3 |
| 86 | 3.85 | 11.5 | 0.260 | 0.1700 | 0.4 |
| 87 | 3.89 | 11.5 | 0.258 | 0.1638 | 0.3 |
| 88 | 3.93 | 11.5 | 0.295 | 0.1639 | 0.4 |
| 89 | 3.98 | 11.5 | 0.406 | 0.1742 | 0.7 |
| 90 | 4.04 | 11.5 | 0.399 | 0.1655 | 0.7 |
| 91 | 4.10 | 11.4 | 0.408 | 0.1847 | 0.8 |
| 92 | 4.19 | 11.4 | 0.554 | 0.2066 | 1.2 |
| 93 | 5.42 | 11.1 | 0.062 | 0.1658 | 0.0 |
| 94 | 5.44 | 11.1 | 0.060 | 0.1573 | 0.0 |
| 95 | 5.46 | 11.1 | 0.092 | 0.1663 | 0.0 |
| 96 | 5.50 | 11.1 | 0.077 | 0.1748 | 0.0 |
| 97 | 6.04 | 11.0 | 0.208 | 0.1408 | 0.2 |
| 98 | 6.07 | 11.0 | 0.218 | 0.1385 | 0.2 |
| 99 | 6.13 | 11.0 | 0.236 | 0.1302 | 0.3 |
| 100 | 6.21 | 10.9 | 0.490 | 0.0999 | 1.8 |
| 101 | 6.52 | 10.8 | 0.178 | 0.1461 | 0.2 |
| 102 | 6.61 | 10.8 | 0.094 | 0.2382 | 0.0 |
| 103 | 6.68 | 10.8 | 0.231 | 0.1332 | 0.3 |
| 104 | 6.78 | 10.8 | 0.218 | 0.1312 | 0.3 |
| 105 | 6.89 | 10.7 | 0.250 | 0.1230 | 0.4 |
| 106 | 6.96 | 10.7 | 0.232 | 0.1632 | 0.3 |
| 107 | 7.01 | 10.7 | 0.333 | 0.1502 | 0.6 |
| 108 | 7.13 | 10.7 | 0.433 | 0.1361 | 1.0 |

The heat capacity comes to 1.25 MJ/(m³ K), and the last column to 0.254 W/(m K). The mean mode moves at 0.32 km/s and has a width of 0.12 THz, against a mean spacing between branches of 7.36/108 = 0.068 THz. Weighted by the particle conductivity, the median speed is 1.30 km/s, the median lifetime 6.8 ps and the median mean free path 9.2 nm.

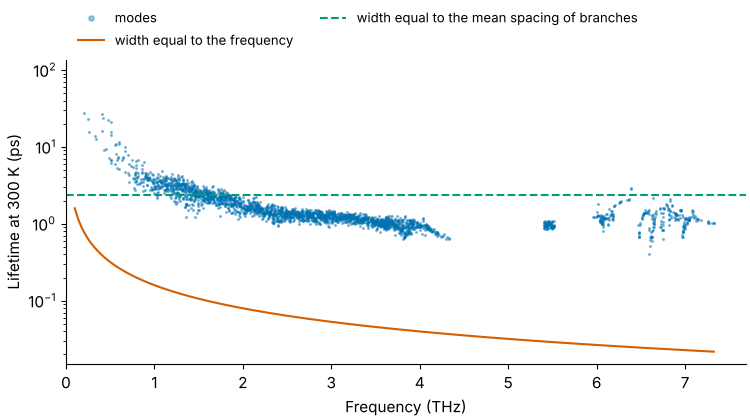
The lifetimes at 300 K of 2,500 modes of S271, picked at random from the mesh's distinct wave vectors. Modes below the dashed line overlap their neighbours, as do some above it where branches crowd. Below the solid line a mode would hardly oscillate, and none of those drawn lies there.

#### The conductivity

Conductivities are in W/(m K). x, y and z are the Cartesian axes in which the conventional cell's unit vectors are a = (1.000, 0.000, 0.000), b = (0.006, 1.000, 0.000), c = (0.083, 0.013, 0.996).

| T (K) | xx | yy | zz | yz | xz | xy | Mean as particles | Mean between branches | Mean in total | Width ÷ frequency, capped at 100%, mean by heat capacity |
| --- | --- | --- | --- | --- | --- | --- | --- | --- | --- | --- |
| 50 | 2.164 | 2.174 | 1.356 | −0.178 | 0.001 | 0.183 | 1.817 | 0.080 | 1.898 | 0.7% |
| 100 | 1.071 | 1.068 | 0.688 | −0.082 | 0.006 | 0.081 | 0.787 | 0.156 | 0.942 | 1.4% |
| 150 | 0.786 | 0.783 | 0.528 | −0.059 | 0.007 | 0.056 | 0.513 | 0.186 | 0.699 | 2.1% |
| 200 | 0.650 | 0.648 | 0.454 | −0.049 | 0.007 | 0.045 | 0.382 | 0.201 | 0.584 | 2.7% |
| 300 | 0.513 | 0.513 | 0.382 | −0.038 | 0.007 | 0.033 | 0.254 | 0.215 | 0.469 | 4.1% |
| 400 | 0.443 | 0.444 | 0.346 | −0.032 | 0.007 | 0.027 | 0.191 | 0.220 | 0.411 | 5.4% |
| 500 | 0.399 | 0.401 | 0.323 | −0.028 | 0.007 | 0.024 | 0.153 | 0.221 | 0.374 | 6.8% |
| 600 | 0.369 | 0.371 | 0.307 | −0.026 | 0.006 | 0.021 | 0.127 | 0.222 | 0.349 | 8.1% |
| 750 | 0.337 | 0.340 | 0.290 | −0.022 | 0.006 | 0.018 | 0.102 | 0.220 | 0.322 | 10.2% |
| 900 | 0.315 | 0.318 | 0.277 | −0.020 | 0.006 | 0.017 | 0.085 | 0.218 | 0.304 | 12.2% |

At 300 K the principal values are 0.370, 0.488 and 0.549, and the terms between branches give 46% of the mean. From 300 to 600 K the mean goes as T to the power −0.43, where particles with a classical heat capacity would give −1. The value at 50 K hangs on few modes, and is the least sure.

With the heat capacity C, the mean conductivity gives the diffusivity κ/C, which sets how fast a change of temperature spreads, and the effusivity √(κC), which sets how much heat a surface takes up.

| T (K) | κ (W/(m K)) | C (MJ/(m³ K)) | Diffusivity (mm²/s) | Effusivity (W √s/(m² K)) |
| --- | --- | --- | --- | --- |
| 100 | 0.942 | 1.05 | 0.894 | 1000 |
| 300 | 0.469 | 1.25 | 0.375 | 770 |
| 600 | 0.349 | 1.27 | 0.274 | 670 |

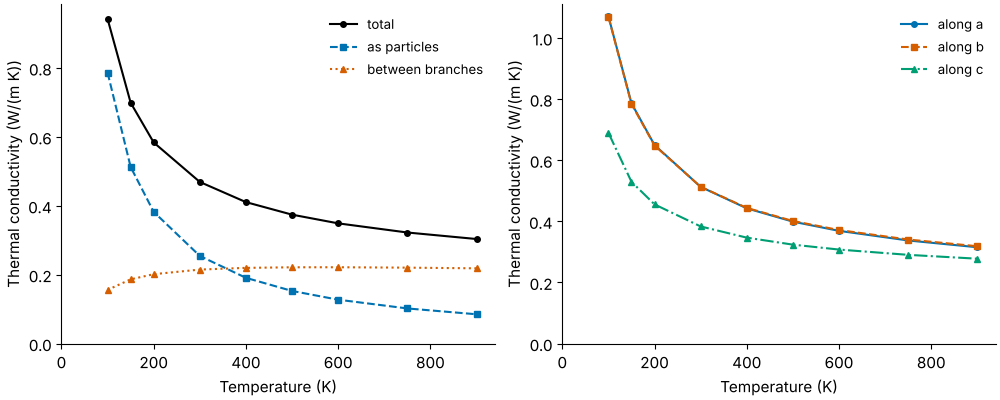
The lattice's thermal conductivity of S271, from the first run (on a mesh, with Lorentzian lines), as the mean over directions with its two parts (left), and in total along the conventional cell's axes (right).

#### Which phonons carry it

| Frequency (THz) | Particle conductivity at 300 K (mW/(m K)) |
| --- | --- |
| 0.00 to 0.37 | 26.7 |
| 0.37 to 0.74 | 111.0 |
| 0.74 to 1.11 | 54.7 |
| 1.11 to 1.48 | 14.3 |
| 1.48 to 1.85 | 6.8 |
| 1.85 to 2.22 | 7.7 |
| 2.22 to 2.59 | 10.0 |
| 2.59 to 2.96 | 5.4 |
| 2.96 to 3.32 | 3.3 |
| 3.32 to 3.69 | 3.5 |
| 3.69 to 4.06 | 3.3 |
| 4.06 to 4.43 | 1.9 |
| 4.43 to 4.80 | 0.0 |
| 4.80 to 5.17 | 0.0 |
| 5.17 to 5.54 | 0.1 |
| 5.54 to 5.91 | 0.0 |
| 5.91 to 6.28 | 2.4 |
| 6.28 to 6.65 | 0.6 |
| 6.65 to 7.02 | 1.4 |
| 7.02 to 7.39 | 1.4 |

| Mean free path up to (nm) | Share of the particle conductivity |
| --- | --- |
| 0.24 | 0.9% |
| 0.48 | 6.8% |
| 0.96 | 18.5% |
| 1.9 | 24.8% |
| 3.9 | 32.3% |
| 7.7 | 44.4% |
| 15 | 66.2% |
| 31 | 83.4% |

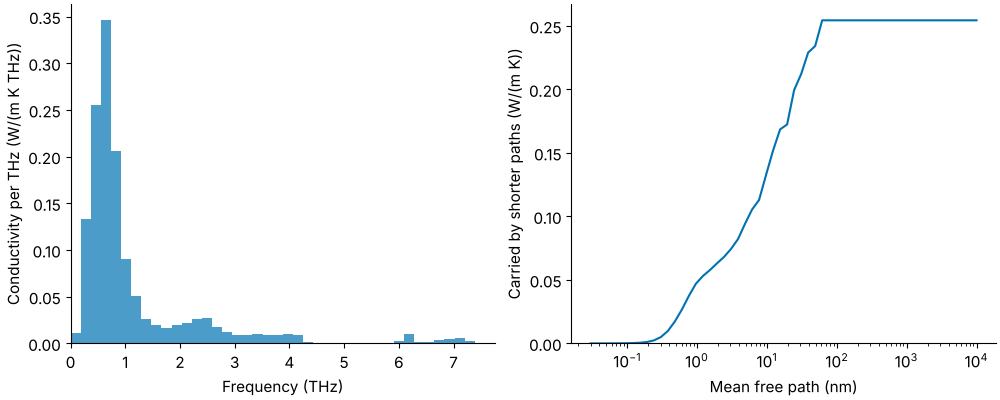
Which phonons of S271 carry the particle part of the conductivity at 300 K, by frequency (left) and accumulated over mean free path (right). Half of it comes from under 0.7 THz, and half from paths shorter than 9.2 nm.

Walls a distance L apart add a rate of about v/L to each mode. This is the mean conductivity with them, taking the terms between branches as unchanged, beside that of an isotopically pure crystal.

| T (K) | Large crystal | L = 10 nm | L = 30 nm | L = 100 nm | L = 1,000 nm | No isotopes |
| --- | --- | --- | --- | --- | --- | --- |
| 100 | 0.942 | 0.425 | 0.567 | 0.729 | 0.906 | 0.951 |
| 300 | 0.469 | 0.356 | 0.402 | 0.440 | 0.466 | 0.472 |
| 600 | 0.349 | 0.308 | 0.328 | 0.341 | 0.348 | 0.350 |

#### Convergence

At 300 K, as means over directions in W/(m K):

| Run | Wave vectors | Range of the constants (Å) | As particles | Between branches | Total |
| --- | --- | --- | --- | --- | --- |
| Main | 147 | 6.96 | 0.254 | 0.215 | 0.469 |
| Coarser mesh | 50 | 6.96 | 0.200 | 0.219 | 0.418 |
| Coarser mesh and shorter range | 50 | 5.71 | 0.198 | 0.219 | 0.416 |

The runs' differences give an error bar on the mean at 300 K. Where the finer mesh gives more, what a mesh misses is taken to go as its spacing.

| Source | Arithmetic | Change (W/(m K)) |
| --- | --- | --- |
| Mesh, carried on to an endless one | (0.469 − 0.418)/(∛(147/50) − 1) | 0.118 |
| Range of the constants | 0.416 − 0.418 | −0.002 |

The root of the sum of their squares is 0.118 W/(m K).

A finite mesh misses the longest sound waves, and relaxation times treat collisions that keep the crystal momentum as if they resisted the flow. Both tend to make the value too low, and leaving out four-phonon scattering and defects makes it too high.

### The polymorph's values

At 300 K the mean is 0.47 ± 0.12 W/(m K). That bar is the mean's alone, and covers the mesh and the range of the third-order constants, but those constants weren't tested against DFT for S271. It doesn't cover the harmonic supercell's size, four-phonon scattering, the shift of frequencies with temperature or defects, which may matter more.

At 300 K S271 conducts 0.513, 0.513 and 0.383 W/(m K) along its conventional axes a, b and c. Half of its particle part comes from mean free paths under 9.2 nm, and grains of 30 nm would bring the mean down to 0.402 W/(m K).

In S271 a coarser mesh changes the value at 300 K by −11%, so it isn't converged to better than that. The potential has no spins, so magnetic order, its heat capacity and its coupling to the lattice are left out. In S271 45% of the rms force at 600 K isn't harmonic, so its values at that temperature and above are rough. For Eu in S271 41% of the rms force isn't harmonic at 300 K, so that element's motion is rough from there. No separate long-range electric term is added to the phonons, so the splitting of longitudinal from transverse optical modes is missing at Γ and rough near it. The values are for a perfect crystal, and assume that the phase survives at each temperature.

The mesh misses the longest sound waves, which its part of the bar doesn't cover. In other structures that left the conductivity too low as a rule, most of all when cold.

## Powder patterns and thermal motion of polymorph S271

DFT here is VASP in r²SCAN+rVV10.

The phonons here are calculated in the learned interatomic potential that was used for the structure search.

A powder pattern is how a laboratory would recognise the phase. The lines' places follow from the cell by Bragg's law, λ = 2d sin θ, and their strengths from the structure factor F = Σ f·exp(−2π² g·U·g)·exp(2πi g·r), summed over the atoms. Here g is the reciprocal vector of length 1/d, r an atom's place, U its tensor of mean square displacements, and f its scattering strength. For X-rays f starts at the atomic number and falls with sin θ/λ, and for neutrons it's a fixed length, which doesn't grow with the atomic number. Both come from standard tables for neutral, natural atoms. The wavelength is set to λ = 1.5406 Å (copper Kα₁) throughout.

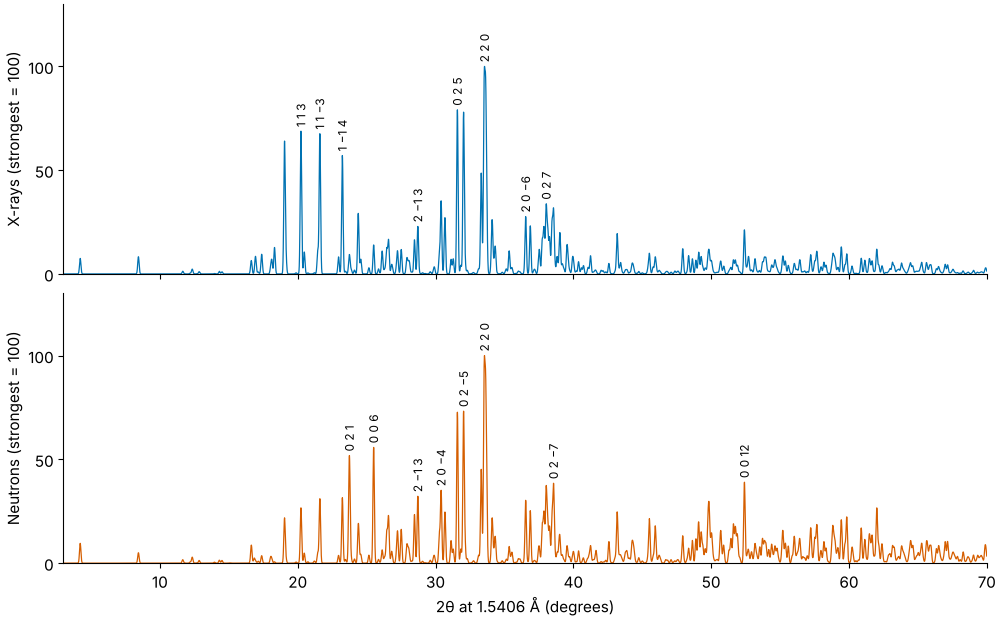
The calculated powder pattern of S271, for X-rays (top) and neutrons (bottom). Lines are given a full width of 0.12°, and some strong peaks are labelled, in the conventional cell of S271, by the reflection that adds the most at their top.

### Polymorph S271

DFT's static cell, in P1, has a = 7.462, b = 7.523 and c = 20.920 Å, with α = 89.1°, β = 85.3° and γ = 89.6°. The thermal strain comes from the learned potential's phonons in twelve strained cells. To first order it is the elastic compliance times Σ E·γ/V, where E is a mode's energy with its zero-point part, γ its Grüneisen tensor and V the volume. At 300 K that gives 0.81%, 0.84% and 0.40% along a, b and c. The cell then has a = 7.522, b = 7.586 and c = 21.004 Å, with α = 89.2°, β = 85.4° and γ = 89.8°, which is 2.1% larger in volume. The fractional coordinates are left as DFT's.

#### Thermal motion

An atom of mass m has U = Σ E·e·e*/(m·ω²), averaged over the mesh's wave vectors and summed over the branches, where E is a mode's energy with its zero-point part and e the atom's part of its eigenvector. These come from the learned potential's harmonic phonons, on a mesh of 10×10×4. A finite mesh misses a little of the longest waves' motion. At 300 K the distinct sites have the following, in Å², with B = 8π²U for the mean.

| Element and Wyckoff letter | x | y | z | Least U | Middle | Greatest | Mean U | B |
| --- | --- | --- | --- | --- | --- | --- | --- | --- |
| Zn a | 0.4197 | 0.4247 | 0.7785 | 0.0162 | 0.0219 | 0.0248 | 0.0210 | 1.66 |
| Zn a | 0.0339 | 0.1785 | 0.2875 | 0.0181 | 0.0204 | 0.0290 | 0.0225 | 1.78 |
| Zn a | 0.9406 | 0.8548 | 0.7170 | 0.0158 | 0.0217 | 0.0253 | 0.0209 | 1.65 |
| Zn a | 0.6232 | 0.6000 | 0.2227 | 0.0171 | 0.0205 | 0.0269 | 0.0215 | 1.70 |
| Br a | 0.7423 | 0.0725 | 0.3275 | 0.0176 | 0.0223 | 0.0385 | 0.0262 | 2.06 |
| Br a | 0.1782 | 0.0550 | 0.6748 | 0.0194 | 0.0221 | 0.0238 | 0.0218 | 1.72 |
| Br a | 0.1237 | 0.3441 | 0.8224 | 0.0163 | 0.0200 | 0.0342 | 0.0235 | 1.86 |
| Br a | 0.9177 | 0.6992 | 0.1839 | 0.0171 | 0.0210 | 0.0387 | 0.0256 | 2.02 |
| Br a | 0.6575 | 0.5242 | 0.4996 | 0.0155 | 0.0187 | 0.0238 | 0.0193 | 1.53 |
| Br a | 0.0022 | 0.2705 | 0.9970 | 0.0168 | 0.0176 | 0.0207 | 0.0184 | 1.45 |
| Br a | 0.2388 | 0.9671 | 0.3325 | 0.0190 | 0.0227 | 0.0236 | 0.0218 | 1.72 |
| Br a | 0.4965 | 0.7018 | 0.8248 | 0.0175 | 0.0245 | 0.0351 | 0.0257 | 2.03 |
| Br a | 0.5373 | 0.3163 | 0.1844 | 0.0172 | 0.0206 | 0.0396 | 0.0258 | 2.04 |
| Br a | 0.6649 | 0.9360 | 0.6723 | 0.0160 | 0.0207 | 0.0353 | 0.0240 | 1.89 |
| Br a | 0.1665 | 0.5126 | 0.4963 | 0.0183 | 0.0190 | 0.0233 | 0.0202 | 1.59 |
| Br a | 0.0239 | 0.7612 | 0.9977 | 0.0162 | 0.0181 | 0.0214 | 0.0186 | 1.47 |
| Br a | 0.1203 | 0.0016 | 0.5004 | 0.0171 | 0.0190 | 0.0243 | 0.0201 | 1.59 |
| Br a | 0.5336 | 0.7607 | 0.9974 | 0.0167 | 0.0185 | 0.0204 | 0.0186 | 1.46 |
| Br a | 0.5112 | 0.2691 | 0.9984 | 0.0176 | 0.0178 | 0.0222 | 0.0192 | 1.52 |
| Br a | 0.6127 | 0.0142 | 0.4979 | 0.0176 | 0.0186 | 0.0236 | 0.0199 | 1.57 |
| Br a | 0.0383 | 0.5797 | 0.6683 | 0.0177 | 0.0248 | 0.0369 | 0.0264 | 2.09 |
| Br a | 0.0612 | 0.1775 | 0.1720 | 0.0156 | 0.0167 | 0.0415 | 0.0246 | 1.94 |
| Br a | 0.9588 | 0.8398 | 0.8311 | 0.0142 | 0.0189 | 0.0361 | 0.0231 | 1.82 |
| Br a | 0.6027 | 0.5905 | 0.3378 | 0.0149 | 0.0172 | 0.0389 | 0.0237 | 1.87 |
| Br a | 0.1215 | 0.4614 | 0.3263 | 0.0179 | 0.0220 | 0.0392 | 0.0263 | 2.08 |
| Br a | 0.6360 | 0.2227 | 0.8232 | 0.0196 | 0.0222 | 0.0239 | 0.0219 | 1.73 |
| Br a | 0.5007 | 0.4374 | 0.6650 | 0.0144 | 0.0182 | 0.0377 | 0.0234 | 1.85 |
| Br a | 0.4195 | 0.8133 | 0.1787 | 0.0184 | 0.0203 | 0.0223 | 0.0204 | 1.61 |
| Ba a | 0.7468 | 0.0112 | 0.0910 | 0.0153 | 0.0174 | 0.0197 | 0.0175 | 1.38 |
| Ba a | 0.8686 | 0.2588 | 0.5904 | 0.0151 | 0.0185 | 0.0199 | 0.0178 | 1.41 |
| Ba a | 0.2889 | 0.0198 | 0.9065 | 0.0157 | 0.0173 | 0.0203 | 0.0178 | 1.40 |
| Ba a | 0.2472 | 0.5117 | 0.0910 | 0.0160 | 0.0169 | 0.0194 | 0.0174 | 1.38 |
| Eu a | 0.9098 | 0.7675 | 0.4127 | 0.0158 | 0.0192 | 0.0222 | 0.0191 | 1.50 |
| Eu a | 0.4093 | 0.2672 | 0.4115 | 0.0162 | 0.0194 | 0.0215 | 0.0190 | 1.50 |
| Eu a | 0.7846 | 0.5196 | 0.9111 | 0.0171 | 0.0183 | 0.0203 | 0.0186 | 1.46 |
| Eu a | 0.3672 | 0.7597 | 0.5843 | 0.0169 | 0.0187 | 0.0200 | 0.0185 | 1.46 |

| T (K) | Mean U of Zn | Mean U of Br | Mean U of Ba | Mean U of Eu |
| --- | --- | --- | --- | --- |
| 0 | 0.0027 | 0.0028 | 0.0019 | 0.0019 |
| 100 | 0.0077 | 0.0079 | 0.0061 | 0.0065 |
| 200 | 0.0145 | 0.0151 | 0.0118 | 0.0126 |
| 300 | 0.0215 | 0.0224 | 0.0176 | 0.0188 |
| 400 | 0.0285 | 0.0298 | 0.0234 | 0.0250 |
| 600 | 0.0427 | 0.0446 | 0.0351 | 0.0375 |
| 900 | 0.0639 | 0.0669 | 0.0526 | 0.0562 |

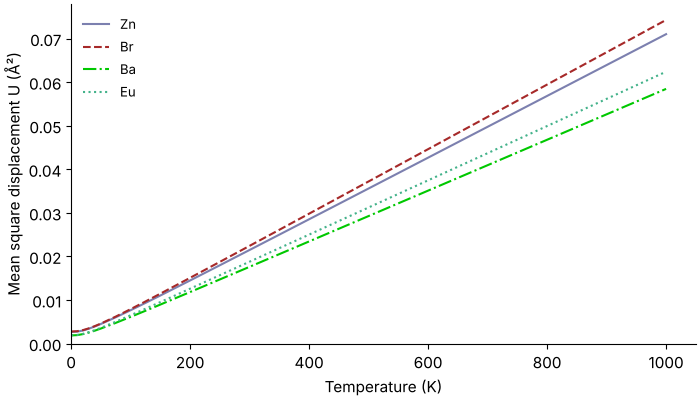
The harmonic mean square displacement along one direction in S271, averaged over directions and over each element's atoms. What remains at 0 K is zero-point motion.

#### The strongest X-ray line, worked through

For 0 2 5, d = 2.8303 Å, so 2θ = 31.59° and sin θ/λ = 0.1767 per Å. Each element's sum is over its atoms in the calculated cell of 36, and holds their phases and thermal factors.

| Element | f (electrons) | Sum, real part | Imaginary part |
| --- | --- | --- | --- |
| Zn | 25.12 | −0.418 | −0.070 |
| Br | 28.82 | −12.981 | −2.350 |
| Ba | 46.11 | −3.693 | 0.028 |
| Eu | 53.43 | −3.251 | −1.264 |

Adding f times each sum gives |F| = 741.1 electrons. The line's strength is |F|² times the number of equivalent reflections, 2, times the Lorentz and polarisation factor (1 + cos²2θ)/(sin²θ·cos θ) = 24.2. Neutrons have the same form without the factor 1 + cos²2θ.

#### Lines

From 2θ = 3.1° to 70°, 491 distinct reflections reach 1% of the strongest for X-rays or for neutrons. These are the 150 strongest. Reflections that overlap are listed apart.

| h k l | d (Å) | 2θ (°) | Equivalents | X-ray F (electrons) | X-ray strength (strongest = 100) | Neutron F (fm) | Neutron strength (strongest = 100) |
| --- | --- | --- | --- | --- | --- | --- | --- |
| 0 0 1 | 20.9337 | 4.22 | 2 | 29.3 | 9.5 | 6.8 | 13.2 |
| 0 0 2 | 10.4668 | 8.44 | 2 | 61.8 | 10.5 | 9.8 | 6.9 |
| 1 −1 0 | 5.3244 | 16.64 | 2 | 98.2 | 6.7 | 23.8 | 10.7 |
| 0 0 4 | 5.2334 | 16.93 | 2 | 114.9 | 8.9 | 6.8 | 0.8 |
| 1 1 −1 | 5.0933 | 17.40 | 2 | 107.1 | 7.3 | 12.3 | 2.6 |
| 1 1 2 | 4.8918 | 18.12 | 2 | 116.9 | 8.0 | 12.2 | 2.4 |
| 1 −1 2 | 4.8397 | 18.32 | 2 | 168.4 | 16.2 | 7.5 | 0.9 |
| −1 1 2 | 4.6570 | 19.04 | 2 | 388.9 | 79.8 | 45.3 | 29.7 |
| 1 1 −2 | 4.6326 | 19.14 | 2 | 141.3 | 10.4 | 14.0 | 2.8 |
| 1 1 3 | 4.3854 | 20.23 | 2 | 433.3 | 87.4 | 53.5 | 36.7 |
| 1 −1 3 | 4.3335 | 20.48 | 2 | 155.6 | 11.0 | 18.0 | 4.1 |
| −1 1 3 | 4.1390 | 21.45 | 2 | 178.8 | 13.2 | 23.0 | 6.1 |
| 1 1 −3 | 4.1097 | 21.61 | 2 | 459.2 | 85.7 | 61.5 | 42.7 |
| 1 1 4 | 3.8700 | 22.96 | 2 | 170.6 | 10.4 | 22.7 | 5.2 |
| 1 −1 4 | 3.8245 | 23.24 | 2 | 455.7 | 72.5 | 66.5 | 43.4 |
| 2 0 0 | 3.7488 | 23.72 | 2 | 117.2 | 4.6 | 53.2 | 26.7 |
| 0 2 1 | 3.7410 | 23.77 | 2 | 154.4 | 7.9 | 70.3 | 46.5 |
| −1 1 4 | 3.6466 | 24.39 | 2 | 332.0 | 34.8 | 46.0 | 18.9 |
| 2 0 −1 | 3.6395 | 24.44 | 2 | 61.0 | 1.2 | 29.2 | 7.6 |
| 1 1 −4 | 3.6183 | 24.58 | 2 | 152.7 | 7.2 | 23.3 | 4.8 |
| 0 0 6 | 3.4889 | 25.51 | 2 | 248.5 | 17.7 | 96.8 | 76.8 |
| 1 1 5 | 3.4079 | 26.13 | 2 | 225.6 | 13.9 | 33.2 | 8.6 |
| 2 1 0 | 3.3647 | 26.47 | 2 | 212.5 | 12.0 | 48.0 | 17.6 |
| 2 −1 1 | 3.3493 | 26.59 | 2 | 231.7 | 14.1 | 52.1 | 20.5 |
| 1 2 2 | 3.2707 | 27.24 | 2 | 226.9 | 12.9 | 51.6 | 19.3 |
| 1 −2 2 | 3.2396 | 27.51 | 2 | 247.4 | 15.0 | 56.2 | 22.4 |
| −1 2 2 | 3.1943 | 27.91 | 2 | 157.2 | 5.9 | 36.4 | 9.2 |
| 1 2 −2 | 3.1785 | 28.05 | 2 | 139.4 | 4.6 | 32.0 | 7.0 |
| 2 1 −2 | 3.1324 | 28.47 | 2 | 301.8 | 20.7 | 69.3 | 32.0 |
| 2 −1 3 | 3.1063 | 28.72 | 2 | 356.8 | 28.4 | 81.4 | 43.4 |
| −2 1 3 | 2.9497 | 30.28 | 2 | 236.0 | 11.1 | 56.0 | 18.6 |
| 2 0 −4 | 2.9375 | 30.41 | 2 | 420.6 | 35.0 | 73.5 | 31.7 |
| 2 1 4 | 2.9371 | 30.41 | 2 | 215.7 | 9.2 | 51.6 | 15.6 |
| 2 0 5 | 2.9120 | 30.68 | 2 | 392.7 | 29.9 | 67.8 | 26.6 |
| 1 2 4 | 2.9097 | 30.70 | 2 | 149.8 | 4.3 | 35.6 | 7.3 |
| 1 −2 4 | 2.8711 | 31.13 | 2 | 217.3 | 8.9 | 51.5 | 14.9 |
| −1 1 6 | 2.8566 | 31.29 | 2 | 201.6 | 7.6 | 34.8 | 6.8 |
| 0 2 5 | 2.8303 | 31.59 | 2 | 741.1 | 100.0 | 135.2 | 100.0 |
| −1 2 4 | 2.8088 | 31.83 | 2 | 171.7 | 5.3 | 41.6 | 9.3 |
| 0 2 −5 | 2.7917 | 32.03 | 2 | 741.4 | 97.1 | 135.3 | 97.6 |
| 1 2 −4 | 2.7830 | 32.14 | 2 | 202.7 | 7.2 | 48.3 | 12.3 |
| 1 1 7 | 2.6873 | 33.31 | 2 | 233.8 | 8.9 | 32.9 | 5.4 |
| 2 0 −5 | 2.6872 | 33.32 | 2 | 570.5 | 52.8 | 107.1 | 56.9 |
| 2 2 1 | 2.6713 | 33.52 | 2 | 583.5 | 54.5 | 109.3 | 58.5 |
| 2 2 0 | 2.6701 | 33.53 | 2 | 581.8 | 54.1 | 111.1 | 60.4 |
| 2 0 6 | 2.6634 | 33.62 | 2 | 581.2 | 53.7 | 109.1 | 58.0 |
| 2 −2 0 | 2.6622 | 33.64 | 2 | 488.6 | 37.9 | 88.3 | 38.0 |
| 2 −2 1 | 2.6568 | 33.71 | 2 | 493.7 | 38.6 | 90.4 | 39.6 |
| 2 2 2 | 2.6299 | 34.06 | 2 | 238.0 | 8.8 | 38.9 | 7.2 |
| 2 2 −1 | 2.6266 | 34.11 | 2 | 270.0 | 11.2 | 46.2 | 10.1 |
| −2 2 1 | 2.6254 | 34.12 | 2 | 329.8 | 16.8 | 57.5 | 15.7 |
| 2 −2 2 | 2.6099 | 34.33 | 2 | 324.1 | 16.0 | 59.5 | 16.6 |
| 1 1 −7 | 2.5376 | 35.34 | 2 | 288.8 | 11.9 | 39.2 | 6.8 |
| 2 0 −6 | 2.4571 | 36.54 | 2 | 510.0 | 34.5 | 98.7 | 40.7 |
| 2 0 7 | 2.4355 | 36.88 | 2 | 474.7 | 29.3 | 91.8 | 34.6 |
| 1 3 0 | 2.3980 | 37.47 | 2 | 208.9 | 5.5 | 43.1 | 7.4 |
| 1 −1 8 | 2.3940 | 37.54 | 2 | 300.2 | 11.3 | 38.1 | 5.8 |
| 1 −3 1 | 2.3816 | 37.74 | 2 | 360.1 | 16.0 | 69.5 | 19.0 |
| −1 3 1 | 2.3748 | 37.85 | 2 | 377.1 | 17.4 | 70.6 | 19.5 |
| 3 −1 0 | 2.3716 | 37.91 | 2 | 257.9 | 8.1 | 50.7 | 10.1 |
| 0 2 7 | 2.3642 | 38.03 | 2 | 572.5 | 39.8 | 111.4 | 48.2 |
| 1 3 2 | 2.3575 | 38.14 | 2 | 441.9 | 23.6 | 78.8 | 24.0 |
| 3 −1 2 | 2.3498 | 38.27 | 2 | 425.5 | 21.7 | 78.2 | 23.5 |
| 3 1 −1 | 2.3395 | 38.45 | 2 | 443.1 | 23.3 | 77.6 | 22.9 |
| 0 2 −7 | 2.3327 | 38.56 | 2 | 509.8 | 30.6 | 99.0 | 37.2 |
| 2 1 −6 | 2.3322 | 38.57 | 2 | 228.7 | 6.2 | 56.1 | 11.9 |
| 1 3 −2 | 2.3179 | 38.82 | 2 | 292.2 | 9.9 | 36.4 | 5.0 |
| 2 −1 7 | 2.3101 | 38.96 | 2 | 193.2 | 4.3 | 47.8 | 8.5 |
| 3 1 3 | 2.3067 | 39.02 | 2 | 346.9 | 13.8 | 51.4 | 9.8 |
| −1 1 8 | 2.3054 | 39.04 | 2 | 298.7 | 10.2 | 36.9 | 5.1 |
| −3 1 2 | 2.2778 | 39.53 | 2 | 353.5 | 13.9 | 51.0 | 9.4 |
| −1 3 3 | 2.2554 | 39.94 | 2 | 284.7 | 8.8 | 33.6 | 4.0 |
| 1 1 9 | 2.1869 | 41.25 | 2 | 317.2 | 10.2 | 43.9 | 6.5 |
| 2 −2 6 | 2.1668 | 41.65 | 2 | 86.9 | 0.7 | 47.0 | 7.3 |
| 1 2 8 | 2.1217 | 42.58 | 2 | 260.7 | 6.4 | 67.2 | 14.3 |
| 1 −2 8 | 2.0937 | 43.17 | 2 | 199.8 | 3.7 | 50.9 | 8.0 |
| 0 0 10 | 2.0934 | 43.18 | 2 | 440.5 | 17.8 | 81.6 | 20.6 |
| −1 2 8 | 2.0455 | 44.24 | 2 | 222.4 | 4.3 | 56.9 | 9.6 |
| 2 3 3 | 2.0423 | 44.32 | 2 | 192.3 | 3.2 | 49.2 | 7.2 |
| 2 1 −8 | 1.9912 | 45.52 | 2 | 383.2 | 11.9 | 100.5 | 28.6 |
| 2 −1 9 | 1.9739 | 45.94 | 2 | 340.9 | 9.2 | 91.0 | 23.0 |
| 0 4 0 | 1.8963 | 47.93 | 2 | 449.2 | 14.6 | 80.1 | 16.6 |
| 4 0 1 | 1.8804 | 48.36 | 2 | 364.4 | 9.4 | 58.0 | 8.6 |
| 0 4 2 | 1.8705 | 48.64 | 2 | 357.8 | 8.9 | 75.2 | 14.3 |
| 0 4 −2 | 1.8615 | 48.89 | 2 | 348.9 | 8.4 | 80.1 | 16.1 |
| −2 1 9 | 1.8553 | 49.06 | 2 | 265.5 | 4.8 | 72.2 | 13.0 |
| 4 0 −1 | 1.8537 | 49.11 | 2 | 372.2 | 9.5 | 81.2 | 16.4 |
| 4 0 3 | 1.8479 | 49.27 | 2 | 384.0 | 10.0 | 88.2 | 19.2 |
| 2 1 10 | 1.8436 | 49.40 | 2 | 238.4 | 3.8 | 63.1 | 9.8 |
| 1 4 1 | 1.8380 | 49.56 | 2 | 200.2 | 2.7 | 54.5 | 7.3 |
| 1 −4 1 | 1.8311 | 49.75 | 2 | 293.9 | 5.7 | 79.8 | 15.5 |
| −1 4 1 | 1.8291 | 49.81 | 2 | 303.0 | 6.1 | 82.5 | 16.5 |
| 1 4 −1 | 1.8274 | 49.86 | 2 | 327.5 | 7.1 | 89.2 | 19.3 |
| 4 −1 1 | 1.8234 | 49.98 | 2 | 201.2 | 2.7 | 54.5 | 7.2 |
| 1 2 10 | 1.8211 | 50.05 | 2 | 239.8 | 3.8 | 65.9 | 10.5 |
| 1 −2 10 | 1.7992 | 50.70 | 2 | 233.0 | 3.5 | 63.1 | 9.4 |
| 4 −1 3 | 1.7927 | 50.89 | 2 | 228.8 | 3.3 | 63.7 | 9.5 |
| 3 3 0 | 1.7801 | 51.28 | 2 | 134.6 | 1.1 | 53.9 | 6.7 |
| 3 3 2 | 1.7747 | 51.45 | 2 | 132.2 | 1.1 | 59.7 | 8.2 |
| 4 1 −2 | 1.7697 | 51.60 | 2 | 246.5 | 3.7 | 69.3 | 11.0 |
| −4 1 2 | 1.7693 | 51.62 | 2 | 278.9 | 4.8 | 76.4 | 13.3 |
| 4 1 4 | 1.7651 | 51.75 | 2 | 302.6 | 5.6 | 83.0 | 15.7 |
| −1 2 10 | 1.7609 | 51.88 | 2 | 229.5 | 3.2 | 63.8 | 9.2 |
| 0 0 12 | 1.7445 | 52.41 | 2 | 646.3 | 24.6 | 145.4 | 47.2 |
| 1 2 −10 | 1.7433 | 52.45 | 2 | 215.9 | 2.7 | 59.1 | 7.8 |
| 3 3 4 | 1.7209 | 53.18 | 2 | 384.6 | 8.4 | 70.0 | 10.7 |
| 0 2 11 | 1.7104 | 53.53 | 2 | 83.9 | 0.4 | 62.2 | 8.3 |
| 1 4 5 | 1.7053 | 53.71 | 2 | 218.8 | 2.7 | 62.8 | 8.4 |
| −3 3 3 | 1.7008 | 53.86 | 2 | 389.3 | 8.4 | 75.6 | 12.2 |
| 0 2 −11 | 1.6916 | 54.18 | 2 | 78.8 | 0.3 | 62.2 | 8.2 |
| 3 −3 5 | 1.6627 | 55.20 | 2 | 377.9 | 7.5 | 85.6 | 15.0 |
| −1 3 9 | 1.6577 | 55.38 | 2 | 354.8 | 6.5 | 66.5 | 9.0 |
| 3 3 −4 | 1.6518 | 55.59 | 2 | 306.1 | 4.8 | 71.9 | 10.5 |
| 4 2 4 | 1.6396 | 56.04 | 2 | 254.4 | 3.3 | 67.8 | 9.2 |
| −2 2 10 | 1.6088 | 57.22 | 2 | 313.1 | 4.7 | 66.0 | 8.5 |
| 1 3 10 | 1.6083 | 57.23 | 2 | 320.8 | 5.0 | 64.9 | 8.2 |
| 2 2 11 | 1.6014 | 57.50 | 2 | 325.1 | 5.0 | 67.6 | 8.8 |
| −2 4 4 | 1.5971 | 57.67 | 2 | 326.1 | 5.0 | 73.6 | 10.4 |
| 2 2 −10 | 1.5962 | 57.71 | 2 | 321.2 | 4.9 | 67.7 | 8.8 |
| 2 −2 11 | 1.5843 | 58.18 | 2 | 371.6 | 6.4 | 81.2 | 12.5 |
| 2 −4 5 | 1.5805 | 58.34 | 2 | 333.4 | 5.1 | 71.3 | 9.6 |
| 1 −4 7 | 1.5698 | 58.77 | 2 | 242.1 | 2.7 | 71.3 | 9.4 |
| −4 2 4 | 1.5683 | 58.83 | 2 | 459.6 | 9.6 | 98.0 | 17.8 |
| 4 2 −4 | 1.5662 | 58.92 | 2 | 382.6 | 6.6 | 74.0 | 10.1 |
| 4 2 6 | 1.5642 | 59.00 | 2 | 374.7 | 6.3 | 72.4 | 9.7 |
| 3 −3 7 | 1.5592 | 59.21 | 2 | 273.0 | 3.3 | 63.3 | 7.4 |
| −2 4 5 | 1.5543 | 59.42 | 2 | 369.0 | 6.0 | 80.0 | 11.7 |
| 4 −2 6 | 1.5531 | 59.47 | 2 | 428.1 | 8.1 | 86.4 | 13.6 |
| 1 4 −7 | 1.5443 | 59.84 | 2 | 273.6 | 3.3 | 79.8 | 11.5 |
| 3 3 −6 | 1.5442 | 59.85 | 2 | 351.0 | 5.4 | 79.6 | 11.5 |
| 2 −4 6 | 1.5356 | 60.21 | 2 | 317.1 | 4.3 | 65.4 | 7.7 |
| 3 3 8 | 1.5201 | 60.90 | 2 | 437.0 | 8.0 | 100.7 | 17.9 |
| −2 2 11 | 1.5145 | 61.15 | 2 | 374.0 | 5.8 | 83.8 | 12.3 |
| 2 2 12 | 1.5075 | 61.46 | 2 | 346.9 | 5.0 | 77.7 | 10.5 |
| 2 4 7 | 1.5059 | 61.53 | 2 | 301.0 | 3.7 | 65.7 | 7.5 |
| 2 2 −11 | 1.5028 | 61.67 | 2 | 377.1 | 5.8 | 85.2 | 12.5 |
| 2 4 −6 | 1.4956 | 62.00 | 2 | 292.5 | 3.5 | 63.0 | 6.8 |
| −3 3 7 | 1.4953 | 62.01 | 2 | 492.1 | 9.8 | 114.6 | 22.5 |
| 4 1 9 | 1.4943 | 62.06 | 2 | 235.0 | 2.2 | 69.2 | 8.2 |
| 2 −2 12 | 1.4920 | 62.17 | 2 | 353.4 | 5.0 | 79.6 | 10.8 |
| 4 −1 9 | 1.4877 | 62.37 | 2 | 215.7 | 1.9 | 63.3 | 6.8 |
| 4 2 −6 | 1.4709 | 63.16 | 2 | 338.2 | 4.4 | 74.5 | 9.3 |
| 4 2 8 | 1.4685 | 63.27 | 2 | 322.5 | 4.0 | 69.7 | 8.1 |
| 4 1 −8 | 1.4405 | 64.65 | 2 | 222.6 | 1.8 | 67.0 | 7.3 |
| −2 2 12 | 1.4283 | 65.27 | 2 | 287.9 | 3.0 | 66.6 | 7.1 |
| 2 2 13 | 1.4218 | 65.61 | 2 | 283.2 | 2.9 | 65.5 | 6.8 |
| 1 4 −9 | 1.4202 | 65.69 | 2 | 219.9 | 1.7 | 67.3 | 7.1 |
| 4 0 −9 | 1.4052 | 66.49 | 2 | 315.5 | 3.5 | 68.8 | 7.3 |
| 0 4 −10 | 1.3959 | 66.99 | 2 | 400.5 | 5.5 | 91.0 | 12.7 |
| 4 0 11 | 1.3928 | 67.16 | 2 | 365.2 | 4.5 | 81.8 | 10.2 |

### Limits

As a test, six supercells were drawn from the harmonic phonons' own distribution of displacements, with zero-point motion. This is the rms force that the harmonic constants miss in them, as a share of the whole, at the first of 100, 300 and 600 K where it passes 40%. A large share need not shift an element's mean frequency much.

| T (K) | All atoms of S271 | Zn | Br | Ba | Eu |
| --- | --- | --- | --- | --- | --- |
| 300 | 33% | 32% | 31% | 33% | 41% |
| 600 | 45% | 43% | 44% | 42% | 54% |

Texture, absorption, anomalous scattering and diffuse scattering are left out. The neutron pattern is the nuclei's alone, with no magnetic lines. Neutrons are strongly absorbed by natural Eu, and that absorption is left out. In S271 45% of the rms force at 600 K isn't harmonic, so its values at that temperature and above are rough. For Eu in S271 41% of the rms force isn't harmonic at 300 K, so that element's motion is rough from there. No separate long-range electric term is added to the phonons, so the splitting of longitudinal from transverse optical modes is missing at Γ and rough near it.
